# Simulated properties of RbMgAuBr4, polymorph S1

The nominal charges in RbMgAuBr4 are Rb +1, Mg +2, Au +1 and Br -1. A structure search gave the polymorphs and their orderings their names. “The learned potential” is the interatomic potential of that search. Our DFT code, like VASP, is a plane-wave DFT code. These logs supplement a report on the compound, whose other calculations supply the inputs that aren't derived here.

S1, an ordered state, as relaxed in r²SCAN+rVV10 with no U, in fractional coordinates:
P21; a 9.758, b 6.804, c 13.109, α 90.0, β 105.7, γ 90.0
Rb 2a 0.572 0.347 0.324
Rb 2a 0.921 0.674 0.699
Mg 2a 0.691 0.779 0.045
Mg 2a 0.806 0.298 0.948
Au 2a 0.169 0.199 0.644
Au 2a 0.403 0.799 0.367
Br 2a 0.725 0.956 0.230
Br 2a 0.815 0.174 0.754
Br 2a 0.619 0.908 0.491
Br 2a 0.086 0.918 0.531
Br 2a 0.439 0.605 0.060
Br 2a 0.067 0.468 0.963
Br 2a 0.678 0.618 0.860
Br 2a 0.814 0.454 0.131
Rb has 7 or 9 Br at 3.32–3.97 Å; Mg has 6 Br at 2.60–2.78 Å; Au has 2 Br at 2.41–2.44 Å.
By those neighbours, the Rb polyhedra share corners, edges and faces with one another and form sheets; the Mg polyhedra share corners and edges with one another and form sheets; no two Au share an anion. All the bonds between cations and anions together form a three-dimensional network.

A calculation below may use another cell or other axes, or relax the structure again.

## Charges and bonding of RbMgAuBr4 in polymorph S1

It is one ordered structure, in space group P21.

Bader's analysis divides space at the surfaces across which the electron density has no gradient, so that each nucleus has a basin. The basins were found in the density of all electrons, rebuilt from the projector-augmented waves, with the weights of Yu and Trinkle in critic2. The smooth valence density was then added up in them, since a grid can't resolve the cusps at the nuclei.

The cell has 28 atoms, and these vectors in Å, which fix the axes x, y and z and all fractional coordinates: a₁ = (0.0000, -6.8037, 0.0000); a₂ = (-9.7583, 0.0000, -0.0048); a₃ = (3.5450, 0.0000, -12.6206). The density is that of r²SCAN+rVV10 in VASP at 600 eV, on a 3×2×2 mesh of k-points, and is tabulated on a grid of 120×180×240 points.

```
       N       E                     dE             d eps       ncg     rms          rms(c)
DAV:   1     0.266199990125E+04    0.26620E+04   -0.11339E+05  2655   0.164E+03
DAV:   2     0.680575307610E+01   -0.26552E+04   -0.24866E+04  3540   0.546E+02
DAV:   3    -0.556438501833E+03   -0.56324E+03   -0.54935E+03  4320   0.319E+02
DAV:   4    -0.602217180310E+03   -0.45779E+02   -0.45333E+02  3960   0.109E+02
DAV:   5    -0.608359089298E+03   -0.61419E+01   -0.61307E+01  4260   0.280E+01
DAV:   6    -0.609526907055E+03   -0.11678E+01   -0.11675E+01  4485   0.970E+00    0.102E+02
DAV:   7    -0.528574252685E+03    0.80953E+02   -0.19133E+01  3705   0.318E+01    0.600E+01
DAV:   8    -0.525601218763E+03    0.29730E+01   -0.53989E+00  4785   0.130E+01    0.205E+01
DAV:   9    -0.524882899589E+03    0.71832E+00   -0.11770E+00  4590   0.566E+00    0.182E+01
DAV:  10    -0.523842364190E+03    0.10405E+01   -0.10794E+00  4560   0.875E+00    0.118E+01
DAV:  11    -0.523550770364E+03    0.29159E+00   -0.67422E-01  4395   0.354E+00    0.105E+01
DAV:  12    -0.523214530988E+03    0.33624E+00   -0.19378E+00  3600   0.453E+00    0.451E+00
DAV:  13    -0.523306422116E+03   -0.91891E-01   -0.89531E-01  4350   0.560E+00    0.209E+00
DAV:  14    -0.523285668575E+03    0.20754E-01   -0.73745E-02  3705   0.866E-01    0.165E+00
DAV:  15    -0.523237033514E+03    0.48635E-01   -0.10006E-01  3915   0.176E+00    0.723E-01
DAV:  16    -0.523232274600E+03    0.47589E-02   -0.49396E-02  3975   0.758E-01    0.751E-01
DAV:  17    -0.523233458564E+03   -0.11840E-02   -0.60936E-03  4095   0.287E-01    0.126E+00
DAV:  18    -0.523233705703E+03   -0.24714E-03   -0.79356E-03  4560   0.798E-01    0.931E-01
DAV:  19    -0.523233827874E+03   -0.12217E-03   -0.34466E-03  3675   0.200E-01    0.654E-01
DAV:  20    -0.523233202496E+03    0.62538E-03   -0.80664E-04  4515   0.255E-01    0.125E-01
DAV:  21    -0.523233034140E+03    0.16836E-03   -0.10097E-03  4095   0.147E-01    0.782E-02
DAV:  22    -0.523233078831E+03   -0.44691E-04   -0.11559E-04  3630   0.752E-02    0.198E-01
DAV:  23    -0.523233076918E+03    0.19136E-05   -0.14228E-05  1980   0.253E-02
   1 F= -.52323308E+03 E0= -.52323308E+03  d E =-.221552E-45
```

This is critic2's table, with the atoms in order of atomic number. Volumes are in bohr³, each of 0.14818 Å³. The last column has the valence electrons in each basin, and the columns cp, ncp and mult, which label the sites, aren't used. Nor are Pop and Lap, the sums of the whole density and its Laplacian, which the cusps spoil.

```
* Integrated atomic properties
# Integrable properties 1 to 4
# Id   cp   ncp   Name  Z   mult     Volume            Pop             Lap          electrons
  1    1    1      Mg   12  --   4.20809081E+01  1.01924291E+01  5.51950858E-02  3.30369334E-01
  2    2    1      Mg   12  --   4.20809081E+01  1.01924291E+01  5.51950857E-02  3.30369334E-01
  3    3    2      Mg   12  --   4.14552143E+01  1.02723854E+01 -3.50872052E-01  3.32465010E-01
  4    4    2      Mg   12  --   4.14552143E+01  1.02723854E+01 -3.50872052E-01  3.32465010E-01
  5    5    3      Br   35  --   2.32966787E+02  3.43939790E+01 -1.41380659E-01  7.54704198E+00
  6    6    3      Br   35  --   2.32966787E+02  3.43939790E+01 -1.41380660E-01  7.54704198E+00
  7    7    4      Br   35  --   2.44415231E+02  3.60231184E+01  1.02107503E-02  7.52741454E+00
  8    8    4      Br   35  --   2.44415231E+02  3.60231184E+01  1.02107502E-02  7.52741454E+00
  9    9    5      Br   35  --   2.44296255E+02  3.46402962E+01 -7.17985643E-01  7.44653642E+00
  10   10   5      Br   35  --   2.44296255E+02  3.46402962E+01 -7.17985642E-01  7.44653642E+00
  11   11   6      Br   35  --   2.51204913E+02  3.42449417E+01  4.08229411E-01  7.47040779E+00
  12   12   6      Br   35  --   2.51204913E+02  3.42449417E+01  4.08229412E-01  7.47040779E+00
  13   13   7      Br   35  --   2.54074851E+02  3.50893268E+01  1.25454778E+00  7.84861578E+00
  14   14   7      Br   35  --   2.54074851E+02  3.50893268E+01  1.25454778E+00  7.84861578E+00
  15   15   8      Br   35  --   2.40098080E+02  3.84807059E+01 -1.12937047E+00  7.85017213E+00
  16   16   8      Br   35  --   2.40098080E+02  3.84807059E+01 -1.12937047E+00  7.85017213E+00
  17   17   9      Br   35  --   2.50026681E+02  3.52916640E+01 -1.80792326E+00  7.82763089E+00
  18   18   9      Br   35  --   2.50026681E+02  3.52916640E+01 -1.80792326E+00  7.82763089E+00
  19   19   10     Br   35  --   2.43285136E+02  3.43505653E+01  9.58566188E-01  7.81688667E+00
  20   20   10     Br   35  --   2.43285136E+02  3.43505653E+01  9.58566188E-01  7.81688667E+00
  21   21   11     Rb   37  --   1.88271553E+02  3.59491318E+01  3.49758515E-01  8.15249116E+00
  22   22   11     Rb   37  --   1.88271553E+02  3.59491318E+01  3.49758517E-01  8.15249116E+00
  23   23   12     Rb   37  --   1.94127324E+02  3.77595849E+01  1.25192612E+00  8.13795281E+00
  24   24   12     Rb   37  --   1.94127324E+02  3.77595849E+01  1.25192612E+00  8.13795281E+00
  25   25   13     Au   79  --   1.90898224E+02  7.61449706E+01 -3.24533761E-01  1.88444708E+01
  26   26   13     Au   79  --   1.90898224E+02  7.61449706E+01 -3.24533761E-01  1.88444708E+01
  27   27   14     Au   79  --   2.10455577E+02  7.81764199E+01  1.83631982E-01  1.88675443E+01
  28   28   14     Au   79  --   2.10455577E+02  7.81764199E+01  1.83631983E-01  1.88675443E+01
------------------------------------------------------------------------------------------------
  Sum                            5.65531347E+03  1.06201904E+03 -1.63171698E-11  2.31999999E+02
```

critic2 took 14.3 s, reading the grids included, with 16 threads (Intel(R) Xeon(R) Processor).

The basins hold 232.000 of the cell's 232 valence electrons, and fill 838.03 of its 838.03 Å³. An atom's charge is the valence count that the calculation gives it, less the electrons N in its basin. Its radius is that of a sphere of the basin's volume.

| Site | Atoms | Fractional position | Valence | N | Charge (e) | Volume (Å³) | Radius (Å) |
| --- | --- | --- | --- | --- | --- | --- | --- |
| Rb1 | 2 | 0.153 0.428 0.676 | 9 | 8.152 | +0.848 | 27.90 | 1.88 |
| Rb2 | 2 | 0.826 0.079 0.301 | 9 | 8.138 | +0.862 | 28.77 | 1.90 |
| Mg1 | 2 | 0.721 0.309 0.955 | 2 | 0.330 | +1.670 | 6.24 | 1.14 |
| Mg2 | 2 | 0.202 0.194 0.052 | 2 | 0.333 | +1.667 | 6.14 | 1.14 |
| Au1 | 2 | 0.301 0.831 0.356 | 19 | 18.845 | +0.155 | 28.29 | 1.89 |
| Au2 | 2 | 0.701 0.597 0.633 | 19 | 18.867 | +0.133 | 31.19 | 1.95 |
| Br1 | 2 | 0.544 0.275 0.770 | 7 | 7.547 | -0.547 | 34.52 | 2.02 |
| Br2 | 2 | 0.326 0.185 0.246 | 7 | 7.527 | -0.527 | 36.22 | 2.05 |
| Br3 | 2 | 0.592 0.381 0.509 | 7 | 7.447 | -0.447 | 36.20 | 2.05 |
| Br4 | 2 | 0.582 0.914 0.469 | 7 | 7.470 | -0.470 | 37.22 | 2.07 |
| Br5 | 2 | 0.895 0.561 0.940 | 7 | 7.849 | -0.849 | 37.65 | 2.08 |
| Br6 | 2 | 0.032 0.933 0.037 | 7 | 7.850 | -0.850 | 35.58 | 2.04 |
| Br7 | 2 | 0.882 0.322 0.140 | 7 | 7.828 | -0.828 | 37.05 | 2.07 |
| Br8 | 2 | 0.046 0.186 0.869 | 7 | 7.817 | -0.817 | 36.05 | 2.05 |

For an error bar the charges were found again in r²SCAN with lighter settings: 500 eV, a 2×1×1 mesh, a grid of 96×144×180 points and no rVV10.

```
* Integrated atomic properties
# Integrable properties 1 to 4
# Id   cp   ncp   Name  Z   mult     Volume            Pop             Lap          electrons
  1    1    1      Mg   12  --   4.22540022E+01  1.02410809E+01 -5.51272930E-01  3.31203141E-01
  2    2    1      Mg   12  --   4.22540022E+01  1.02410809E+01 -5.51272930E-01  3.31203141E-01
  3    3    2      Mg   12  --   4.16304459E+01  1.01880573E+01 -7.06736488E-01  3.33244371E-01
  4    4    2      Mg   12  --   4.16304459E+01  1.01880573E+01 -7.06736488E-01  3.33244371E-01
  5    5    3      Br   35  --   2.32787422E+02  3.40963085E+01  2.10545980E-01  7.54707201E+00
  6    6    3      Br   35  --   2.32787422E+02  3.40963085E+01  2.10545980E-01  7.54707201E+00
  7    7    4      Br   35  --   2.44271070E+02  3.40537422E+01  1.76041671E+00  7.52666365E+00
  8    8    4      Br   35  --   2.44271070E+02  3.40537422E+01  1.76041670E+00  7.52666365E+00
  9    9    5      Br   35  --   2.44302196E+02  3.51570815E+01  9.54553808E-01  7.45011787E+00
  10   10   5      Br   35  --   2.44302196E+02  3.51570815E+01  9.54553807E-01  7.45011787E+00
  11   11   6      Br   35  --   2.51210197E+02  3.39534524E+01 -2.44728009E-01  7.47322609E+00
  12   12   6      Br   35  --   2.51210197E+02  3.39534524E+01 -2.44728013E-01  7.47322609E+00
  13   13   7      Br   35  --   2.54283208E+02  3.52922743E+01  1.94171675E+00  7.84906689E+00
  14   14   7      Br   35  --   2.54283208E+02  3.52922743E+01  1.94171675E+00  7.84906689E+00
  15   15   8      Br   35  --   2.40312891E+02  3.43992519E+01  1.74894988E-01  7.85122597E+00
  16   16   8      Br   35  --   2.40312891E+02  3.43992519E+01  1.74894988E-01  7.85122597E+00
  17   17   9      Br   35  --   2.49861924E+02  3.47714948E+01 -2.76126995E-01  7.82778003E+00
  18   18   9      Br   35  --   2.49861924E+02  3.47714948E+01 -2.76126996E-01  7.82778003E+00
  19   19   10     Br   35  --   2.43097575E+02  3.42478703E+01  4.62936427E-01  7.81732184E+00
  20   20   10     Br   35  --   2.43097575E+02  3.42478703E+01  4.62936427E-01  7.81732184E+00
  21   21   11     Rb   37  --   1.88457129E+02  3.46662229E+01 -5.01289147E-01  8.15057903E+00
  22   22   11     Rb   37  --   1.88457129E+02  3.46662229E+01 -5.01289147E-01  8.15057903E+00
  23   23   12     Rb   37  --   1.94184212E+02  3.48856652E+01 -5.20367555E-01  8.13508904E+00
  24   24   12     Rb   37  --   1.94184212E+02  3.48856652E+01 -5.20367555E-01  8.13508904E+00
  25   25   13     Au   79  --   1.90729991E+02  7.99101669E+01 -3.05992383E+00  1.88419445E+01
  26   26   13     Au   79  --   1.90729991E+02  7.99101669E+01 -3.05992383E+00  1.88419445E+01
  27   27   14     Au   79  --   2.10274470E+02  8.45107270E+01  3.55380297E-01  1.88654668E+01
  28   28   14     Au   79  --   2.10274470E+02  8.45107270E+01  3.55380300E-01  1.88654668E+01
------------------------------------------------------------------------------------------------
  Sum                            5.65531347E+03  1.06074679E+03 -3.44178575E-11  2.32000002E+02
```

critic2 took 6.4 s, reading the grids included, with 16 threads (Intel(R) Xeon(R) Processor).

Then they were found with those settings in the hybrid HSE06.

```
       N       E                     dE             d eps       ncg     rms          rms(c)
DAV:   1    -0.956968728112E+02   -0.95697E+02   -0.33684E+00   870   0.172E+01    0.120E+01
DAV:   2    -0.957475685562E+02   -0.50696E-01   -0.32081E-01  1020   0.149E+00    0.115E+01
DAV:   3    -0.957446073522E+02    0.29612E-02   -0.17041E-02  1080   0.693E-01    0.841E+00
DAV:   4    -0.957420212648E+02    0.25861E-02   -0.10930E-02  1020   0.579E-01    0.630E+00
DAV:   5    -0.957416250371E+02    0.39623E-03   -0.25672E-03   810   0.245E-01    0.464E+00
DAV:   6    -0.957415968667E+02    0.28170E-04   -0.97471E-04   540   0.129E-01    0.352E+00
DAV:   7    -0.957416133454E+02   -0.16479E-04   -0.35140E-04   480   0.133E-01    0.267E+00
DAV:   8    -0.957416411691E+02   -0.27824E-04   -0.30978E-04   480   0.141E-01    0.200E+00
DAV:   9    -0.957416727710E+02   -0.31602E-04   -0.27818E-04   480   0.138E-01    0.153E+00
DAV:  10    -0.957417016911E+02   -0.28920E-04   -0.21376E-04   480   0.129E-01    0.116E+00
DAV:  11    -0.957417257033E+02   -0.24012E-04   -0.16968E-04   480   0.109E-01    0.877E-01
DAV:  12    -0.957417444427E+02   -0.18739E-04   -0.12818E-04   480   0.986E-02    0.663E-01
DAV:  13    -0.957417578387E+02   -0.13396E-04   -0.90412E-05   480   0.821E-02    0.497E-01
DAV:  14    -0.957417676577E+02   -0.98190E-05   -0.67451E-05   480   0.730E-02
   1 F= -.95741768E+02 E0= -.95741768E+02  d E =-.968515E-64
```

```
* Integrated atomic properties
# Integrable properties 1 to 4
# Id   cp   ncp   Name  Z   mult     Volume            Pop             Lap          electrons
  1    1    1      Mg   12  --   4.25998573E+01  1.02546521E+01 -4.95446495E-01  3.43923705E-01
  2    2    1      Mg   12  --   4.25998317E+01  1.02546512E+01 -4.95443194E-01  3.43923595E-01
  3    3    2      Mg   12  --   4.19644461E+01  1.02016623E+01 -6.86070853E-01  3.45994156E-01
  4    4    2      Mg   12  --   4.19644188E+01  1.02016618E+01 -6.86064210E-01  3.45993899E-01
  5    5    3      Br   35  --   2.33099974E+02  3.40996269E+01  2.89628988E-01  7.55016683E+00
  6    6    3      Br   35  --   2.33099932E+02  3.40996271E+01  2.89664451E-01  7.55016689E+00
  7    7    4      Br   35  --   2.44723721E+02  3.40593887E+01  1.33803248E+00  7.53211053E+00
  8    8    4      Br   35  --   2.44723755E+02  3.40593885E+01  1.33823957E+00  7.53211067E+00
  9    9    5      Br   35  --   2.45215931E+02  3.51690019E+01  9.87571641E-01  7.46209221E+00
  10   10   5      Br   35  --   2.45215987E+02  3.51690008E+01  9.87549371E-01  7.46209222E+00
  11   11   6      Br   35  --   2.51873414E+02  3.39630453E+01  9.13352003E-01  7.48274597E+00
  12   12   6      Br   35  --   2.51873459E+02  3.39630445E+01  9.13198076E-01  7.48274664E+00
  13   13   7      Br   35  --   2.54161844E+02  3.52871363E+01  1.59011628E+00  7.84389200E+00
  14   14   7      Br   35  --   2.54161927E+02  3.52871353E+01  1.59029167E+00  7.84389190E+00
  15   15   8      Br   35  --   2.40101110E+02  3.43935101E+01  1.61658694E-01  7.84522999E+00
  16   16   8      Br   35  --   2.40101192E+02  3.43935095E+01  1.61650113E-01  7.84523118E+00
  17   17   9      Br   35  --   2.49835206E+02  3.47669296E+01 -3.93168095E-01  7.82347940E+00
  18   18   9      Br   35  --   2.49835289E+02  3.47669294E+01 -3.93221948E-01  7.82347973E+00
  19   19   10     Br   35  --   2.43061777E+02  3.42440084E+01  5.86944595E-01  7.81352230E+00
  20   20   10     Br   35  --   2.43061836E+02  3.42440086E+01  5.86926474E-01  7.81352311E+00
  21   21   11     Rb   37  --   1.88833074E+02  3.46670740E+01 -1.18411092E+00  8.15174365E+00
  22   22   11     Rb   37  --   1.88833065E+02  3.46669980E+01 -1.18399899E+00  8.15174369E+00
  23   23   12     Rb   37  --   1.94474710E+02  3.48864952E+01 -5.50942518E-01  8.13601667E+00
  24   24   12     Rb   37  --   1.94474642E+02  3.48864056E+01 -5.50938049E-01  8.13601691E+00
  25   25   13     Au   79  --   1.89180122E+02  7.98910546E+01 -2.79188152E+00  1.88237661E+01
  26   26   13     Au   79  --   1.89180249E+02  7.98910497E+01 -2.79198450E+00  1.88237665E+01
  27   27   14     Au   79  --   2.08531303E+02  8.44890775E+01  2.34120062E-01  1.88453158E+01
  28   28   14     Au   79  --   2.08531396E+02  8.44890779E+01  2.34326835E-01  1.88453162E+01
------------------------------------------------------------------------------------------------
  Sum                            5.65531347E+03  1.06074515E+03 -4.68449168E-11  2.32000002E+02
```

The error bar is the root of the sum of the squares of the two changes in each element's mean. It covers the settings and the choice between these two functionals, and not the choice of how to divide space.

| Element | First run (e) | Lighter settings (e) | HSE06 (e) | ± |
| --- | --- | --- | --- | --- |
| Rb | +0.855 | +0.857 | +0.856 | 0.003 |
| Mg | +1.669 | +1.668 | +1.655 | 0.013 |
| Au | +0.144 | +0.146 | +0.165 | 0.019 |
| Br | -0.667 | -0.668 | -0.669 | 0.002 |

Hirshfeld's rule divides space otherwise. It shares the density at each point among the atoms in proportion to their free, neutral densities, and usually gives smaller charges. Here it was applied to the smooth valence density of the first run.

```
* Integrated atomic properties
# Integrable properties 1 to 4
# Id   cp   ncp   Name  Z   mult     Volume            Pop             Lap          electrons
  1    1    1      Mg   12  --   1.45371020E+02  1.15891038E+01  2.36972021E+00  1.72803320E+00
  2    2    1      Mg   12  --   1.45371020E+02  1.15891038E+01  2.36972021E+00  1.72803320E+00
  3    3    2      Mg   12  --   1.42237420E+02  1.16775958E+01  2.37605827E+00  1.73958795E+00
  4    4    2      Mg   12  --   1.42237420E+02  1.16775958E+01  2.37605827E+00  1.73958795E+00
  5    5    3      Br   35  --   1.93662204E+02  3.39455913E+01 -6.46192764E-01  7.10723481E+00
  6    6    3      Br   35  --   1.93662204E+02  3.39455913E+01 -6.46192764E-01  7.10723481E+00
  7    7    4      Br   35  --   2.01123343E+02  3.55825352E+01 -6.48631912E-01  7.09554097E+00
  8    8    4      Br   35  --   2.01123343E+02  3.55825352E+01 -6.48631912E-01  7.09554097E+00
  9    9    5      Br   35  --   2.04749621E+02  3.43263001E+01 -4.27994272E-01  7.14350143E+00
  10   10   5      Br   35  --   2.04749621E+02  3.43263001E+01 -4.27994272E-01  7.14350143E+00
  11   11   6      Br   35  --   2.09441578E+02  3.39314069E+01 -4.36727528E-01  7.16807238E+00
  12   12   6      Br   35  --   2.09441578E+02  3.39314069E+01 -4.36727528E-01  7.16807238E+00
  13   13   7      Br   35  --   1.92282545E+02  3.43669148E+01 -1.30676526E+00  7.12897379E+00
  14   14   7      Br   35  --   1.92282545E+02  3.43669148E+01 -1.30676526E+00  7.12897379E+00
  15   15   8      Br   35  --   1.84309615E+02  3.77589327E+01 -1.32289937E+00  7.13099236E+00
  16   16   8      Br   35  --   1.84309615E+02  3.77589327E+01 -1.32289937E+00  7.13099236E+00
  17   17   9      Br   35  --   1.94732625E+02  3.46341488E+01 -1.17418283E+00  7.17405235E+00
  18   18   9      Br   35  --   1.94732625E+02  3.46341488E+01 -1.17418283E+00  7.17405235E+00
  19   19   10     Br   35  --   1.91665408E+02  3.37036402E+01 -1.12864649E+00  7.17308328E+00
  20   20   10     Br   35  --   1.91665408E+02  3.37036402E+01 -1.12864649E+00  7.17308328E+00
  21   21   11     Rb   37  --   2.82888969E+02  3.66475353E+01  1.78561267E+00  8.83276987E+00
  22   22   11     Rb   37  --   2.82888969E+02  3.66475353E+01  1.78561267E+00  8.83276987E+00
  23   23   12     Rb   37  --   2.91982164E+02  3.84560046E+01  1.75847002E+00  8.81502594E+00
  24   24   12     Rb   37  --   2.91982164E+02  3.84560046E+01  1.75847002E+00  8.81502594E+00
  25   25   13     Au   79  --   1.91464970E+02  7.61970604E+01 -5.57092241E-01  1.88876481E+01
  26   26   13     Au   79  --   1.91464970E+02  7.61970604E+01 -5.57092241E-01  1.88876481E+01
  27   27   14     Au   79  --   2.01745252E+02  7.81927490E+01 -6.40728495E-01  1.88754832E+01
  28   28   14     Au   79  --   2.01745252E+02  7.81927490E+01 -6.40728495E-01  1.88754832E+01
------------------------------------------------------------------------------------------------
  Sum                            5.65531347E+03  1.06201904E+03  1.14845911E-11  2.31999999E+02
```

critic2 took 37.4 s, reading the grids included, with 16 threads (Intel(R) Xeon(R) Processor).

| Element | Valence | Mean N | Hirshfeld charge (e) | Bader charge (e) |
| --- | --- | --- | --- | --- |
| Rb | 9 | 8.824 | +0.176 | +0.855 |
| Mg | 2 | 1.734 | +0.266 | +1.669 |
| Au | 19 | 18.882 | +0.118 | +0.144 |
| Br | 7 | 7.140 | -0.140 | -0.667 |

The nominal charges are oxidation states that were assumed with the composition, and not calculated, so they need not be this structure's. Against them the mean Bader charges are Rb +0.85 for +1 (85%), Mg +1.67 for +2 (83%), Au +0.14 for +1 (14%) and Br -0.67 for -1 (67%).

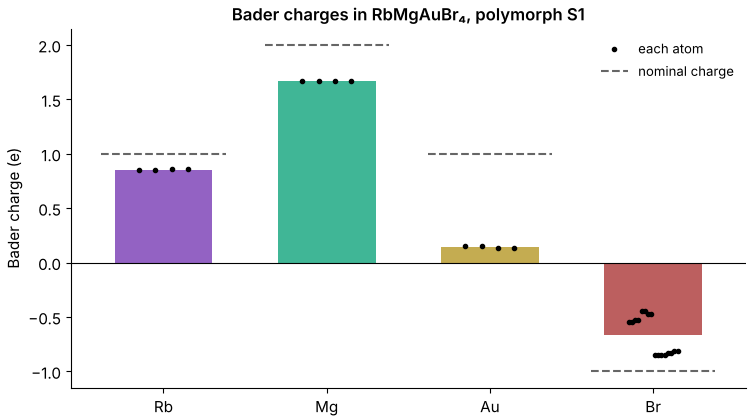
The Bader charge of each atom (dots) and each element's mean (bars), with the assumed nominal charges (dashed).

Neighbours are pairs with no third atom in the sphere that they span, and within 1.2 times either atom's nearest distance, with each distance scaled by the two covalent radii. A contact with under a fifth of the density of the densest one between the same elements is left out, as is one whose line dips twice. Along each pair's straight line the density of all electrons was interpolated, and its least value found. That lies close to the bond critical point of an unbent bond. It is low where closed shells touch, and higher where electrons are shared. Its place divides the distance into two radii.

| Pair | Distance (Å) | In the cell | Least density (e/Å³) | First radius (Å) | Second radius (Å) |
| --- | --- | --- | --- | --- | --- |
| Au2–Br3 | 2.407 | 2 | 0.642 | 1.20 | 1.20 |
| Au1–Br4 | 2.419 | 2 | 0.628 | 1.21 | 1.21 |
| Au2–Br2 | 2.431 | 2 | 0.609 | 1.19 | 1.24 |
| Au1–Br1 | 2.436 | 2 | 0.599 | 1.19 | 1.24 |
| Mg2–Br8 | 2.603 | 2 | 0.186 | 0.96 | 1.64 |
| Mg2–Br7 | 2.616 | 2 | 0.177 | 0.97 | 1.65 |
| Mg1–Br8 | 2.621 | 2 | 0.177 | 0.97 | 1.65 |
| Mg1–Br7 | 2.622 | 2 | 0.176 | 0.97 | 1.65 |
| Mg1–Br1 | 2.650 | 2 | 0.167 | 0.98 | 1.67 |
| Mg2–Br6 | 2.672 | 2 | 0.154 | 0.99 | 1.68 |
| Mg2–Br5 | 2.700 | 2 | 0.147 | 1.00 | 1.70 |
| Mg2–Br2 | 2.710 | 2 | 0.147 | 1.00 | 1.71 |
| Mg1–Br6 | 2.722 | 2 | 0.139 | 1.01 | 1.71 |
| Mg1–Br5 | 2.733 | 2 | 0.137 | 1.01 | 1.72 |
| Mg2–Br6 | 2.755 | 2 | 0.125 | 1.02 | 1.74 |
| Mg1–Br5 | 2.782 | 2 | 0.120 | 1.03 | 1.75 |
| Rb1–Br7 | 3.325 | 2 | 0.085 | 1.60 | 1.73 |
| Rb1–Br4 | 3.400 | 2 | 0.078 | 1.60 | 1.80 |
| Rb1–Br1 | 3.446 | 2 | 0.066 | 1.65 | 1.79 |
| Rb1–Br3 | 3.459 | 2 | 0.070 | 1.63 | 1.83 |
| Rb2–Br4 | 3.466 | 2 | 0.067 | 1.63 | 1.84 |
| Rb2–Br8 | 3.487 | 2 | 0.061 | 1.67 | 1.81 |
| Rb2–Br4 | 3.488 | 2 | 0.064 | 1.64 | 1.85 |
| Rb2–Br7 | 3.597 | 2 | 0.051 | 1.69 | 1.91 |
| Rb2–Br1 | 3.643 | 2 | 0.047 | 1.71 | 1.93 |
| Rb2–Br6 | 3.650 | 2 | 0.046 | 1.72 | 1.93 |
| Rb1–Br3 | 3.651 | 2 | 0.046 | 1.72 | 1.94 |
| Rb2–Br2 | 3.681 | 2 | 0.044 | 1.73 | 1.95 |
| Rb2–Br2 | 3.682 | 2 | 0.042 | 1.73 | 1.95 |
| Rb2–Br3 | 3.784 | 2 | 0.033 | 1.78 | 2.01 |
| Rb1–Br5 | 3.793 | 2 | 0.035 | 1.78 | 2.01 |
| Rb1–Br8 | 3.973 | 2 | 0.025 | 1.87 | 2.11 |
| Rb1–Au1 | 3.429 | 2 | 0.076 | 1.65 | 1.78 |
| Rb1–Au2 | 3.602 | 2 | 0.052 | 1.73 | 1.87 |
| Rb2–Au2 | 3.970 | 2 | 0.028 | 1.87 | 2.10 |
| Rb1–Au2 | 4.004 | 2 | 0.030 | 1.84 | 2.16 |
| Rb2–Au1 | 4.217 | 2 | 0.022 | 1.94 | 2.28 |

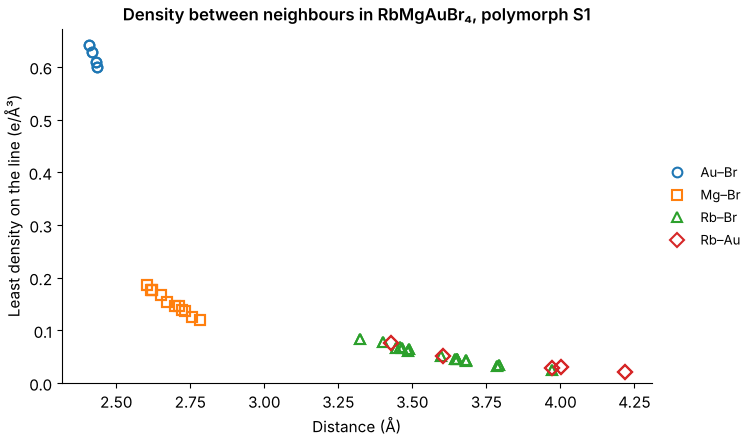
The least electron density on the straight line between each pair of neighbours, against their distance.

This is the density in e/Å³ along the densest contact of each pair of elements, against the share of the way from the first atom to the second.

| Share | Au–Br, 2.41 Å | Mg–Br, 2.60 Å | Rb–Br, 3.32 Å | Rb–Au, 3.43 Å |
| --- | --- | --- | --- | --- |
| 0.15 | 36.2 | 8.23 | 4.91 | 4.41 |
| 0.20 | 14 | 2.51 | 2.28 | 2.12 |
| 0.25 | 6.74 | 0.796 | 1.25 | 1.12 |
| 0.30 | 3.2 | 0.311 | 0.623 | 0.542 |
| 0.35 | 1.61 | 0.194 | 0.296 | 0.252 |
| 0.40 | 0.947 | 0.195 | 0.148 | 0.126 |
| 0.45 | 0.696 | 0.243 | 0.0919 | 0.0809 |
| 0.50 | 0.642 | 0.327 | 0.0879 | 0.0802 |
| 0.55 | 0.704 | 0.452 | 0.123 | 0.114 |
| 0.60 | 0.854 | 0.639 | 0.206 | 0.191 |
| 0.65 | 1.09 | 0.905 | 0.358 | 0.355 |
| 0.70 | 1.46 | 1.27 | 0.625 | 0.735 |
| 0.75 | 2.34 | 1.92 | 1.05 | 1.7 |
| 0.80 | 6.13 | 4.26 | 1.81 | 4.35 |
| 0.85 | 24.8 | 17.4 | 5.23 | 11.5 |

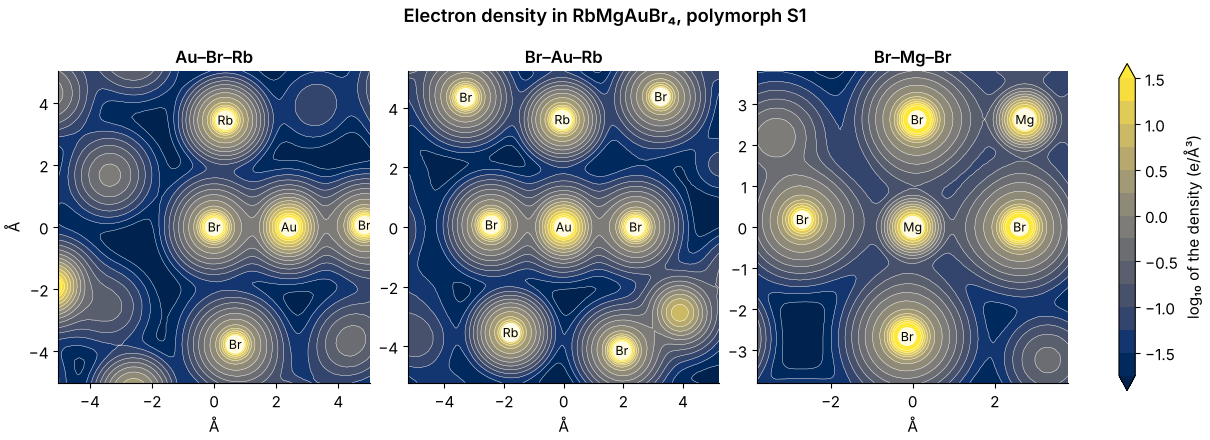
The density of all electrons in planes through Au–Br–Rb, Br–Au–Rb and Br–Mg–Br, with contours a quarter of a decade apart. Atoms within 0.35 Å of a plane are labelled.

The electron localisation function, ELF, is near 1 where electrons pair, 0.5 in a uniform gas, and near 0 between closed shells. It was found from the smooth valence orbitals on a grid of 42×60×80 points, so it is only qualitative near a nucleus, and means nothing inside the cores. These are its values along the same lines.

| Share | Au–Br | Mg–Br | Rb–Br | Rb–Au |
| --- | --- | --- | --- | --- |
| 0.25 | 0.56 | 0.23 | 0.89 | 0.88 |
| 0.30 | 0.45 | 0.46 | 0.83 | 0.80 |
| 0.35 | 0.32 | 0.65 | 0.62 | 0.54 |
| 0.40 | 0.23 | 0.76 | 0.20 | 0.16 |
| 0.45 | 0.24 | 0.81 | 0.05 | 0.04 |
| 0.50 | 0.40 | 0.85 | 0.06 | 0.06 |
| 0.55 | 0.62 | 0.87 | 0.28 | 0.17 |
| 0.60 | 0.77 | 0.88 | 0.67 | 0.30 |
| 0.65 | 0.81 | 0.89 | 0.83 | 0.37 |
| 0.70 | 0.81 | 0.88 | 0.88 | 0.42 |
| 0.75 | 0.77 | 0.85 | 0.89 | 0.49 |

| Pair | Mean ELF where the density is least |
| --- | --- |
| Au–Br | 0.37 |
| Mg–Br | 0.63 |
| Rb–Br | 0.03 |
| Rb–Au | 0.02 |

Only the outer shell of Mg counts in this ELF, which raises it beside that element even where a bond is ionic. A high value there doesn't show covalent bonding.

Its maxima above 0.6 that lie over 0.45 Å from every nucleus mark bonding pairs, lone pairs, or the closed outer shell of an anion or a cation. One this close to a heavy atom can lie inside its core. In a void with almost no density the function is unreliable. Those over 0.5 Å beyond the nearest atom's covalent radius aren't listed. This is the highest beside each site.

| Nearest site | ELF | Fractional position | Distance (Å) | Next nearest | Its distance (Å) |
| --- | --- | --- | --- | --- | --- |
| Br2 | 0.91 | 0.452 0.183 0.250 | 0.86 | Au2 | 2.84 |
| Br1 | 0.91 | 0.500 0.350 0.762 | 0.83 | Rb1 | 2.81 |
| Br3 | 0.91 | 0.000 0.650 0.462 | 0.82 | Au2 | 2.76 |
| Br4 | 0.91 | 0.643 0.967 0.438 | 0.85 | Rb2 | 2.65 |
| Br5 | 0.91 | 0.429 0.467 0.125 | 0.86 | Rb1 | 2.96 |
| Br6 | 0.90 | 0.500 0.033 0.900 | 0.83 | Rb2 | 2.83 |
| Br8 | 0.90 | 0.524 0.900 0.162 | 0.84 | Mg2 | 2.97 |
| Br7 | 0.90 | 0.905 0.400 0.175 | 0.79 | Rb1 | 2.79 |
| Rb1 | 0.90 | 0.095 0.400 0.625 | 0.76 | Br4 | 2.98 |
| Rb2 | 0.90 | 0.833 0.017 0.325 | 0.76 | Br4 | 2.92 |
| Au2 | 0.64 | 0.190 0.350 0.362 | 0.51 | Br2 | 2.10 |
| Au1 | 0.64 | 0.762 0.217 0.650 | 0.52 | Br1 | 2.12 |

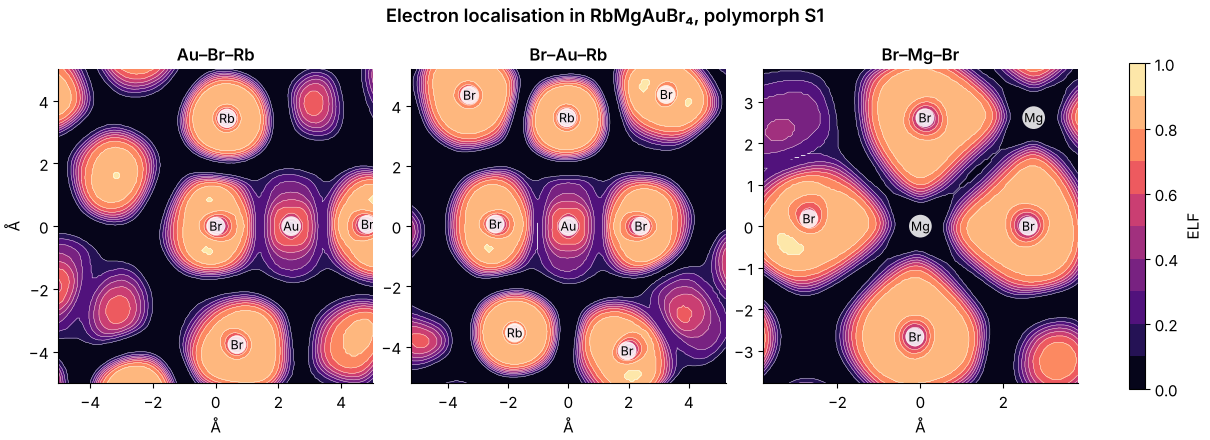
The electron localisation function of the valence electrons in planes through Au–Br–Rb, Br–Au–Rb and Br–Mg–Br. Atoms within 0.35 Å of a plane are labelled, and values inside their cores mean nothing. Any specks or ragged edges where the density is low are numerical noise.

VASP averages an electron's electrostatic energy in the smooth density over a small sphere round each nucleus. Between atoms of one element, a lower energy tends to bind the core electrons more tightly. It isn't a core level, which also feels exchange and correlation, and the true shape of the atom's own shells inside its sphere. So calculated core levels can split by more or less. These are VASP's values in eV, with the atoms in order of atomic number.

```
 average (electrostatic) potential at core
       1 -43.7163       2 -43.7163       3 -43.6621       4 -43.6621       5 -68.9069
       6 -68.9069       7 -69.0597       8 -69.0597       9 -68.6756      10 -68.6756
      11 -68.5296      12 -68.5296      13 -68.7078      14 -68.7078      15 -68.6584
      16 -68.6584      17 -68.4739      18 -68.4739      19 -68.3204      20 -68.3204
      21 -59.1619      22 -59.1619      23 -59.2329      24 -59.2329      25 -96.9013
      26 -96.9013      27 -97.1996      28 -97.1996
```

| Site | Energy at the core (eV) | Below the element's mean (eV) | Madelung potential of the Bader charges (V) | Of the nominal charges (V) |
| --- | --- | --- | --- | --- |
| Rb1 | -59.162 | -0.04 | -6.06 | -6.60 |
| Rb2 | -59.233 | +0.04 | -6.38 | -8.04 |
| Mg1 | -43.716 | +0.03 | -12.28 | -15.28 |
| Mg2 | -43.662 | -0.03 | -12.29 | -15.43 |
| Au1 | -96.901 | -0.15 | -3.23 | -9.62 |
| Au2 | -97.200 | +0.15 | -2.31 | -8.09 |
| Br1 | -68.907 | +0.24 | +4.41 | +8.21 |
| Br2 | -69.060 | +0.39 | +4.22 | +8.14 |
| Br3 | -68.676 | +0.01 | +2.36 | +7.65 |
| Br4 | -68.530 | -0.14 | +2.10 | +6.16 |
| Br5 | -68.708 | +0.04 | +9.08 | +10.50 |
| Br6 | -68.658 | -0.01 | +9.14 | +9.99 |
| Br7 | -68.474 | -0.19 | +8.40 | +10.02 |
| Br8 | -68.320 | -0.35 | +7.86 | +9.25 |

The Madelung potentials are Ewald sums over point charges at the other nuclei. A higher one binds electrons more tightly, but it leaves out the atom's own charge and the shapes of its neighbours, so it need not follow small shifts. Their energy, E = ½ Σ qV, is -3.14 eV per atom with the Bader charges and -5.85 with the nominal ones.

## Thermal expansion and heat capacity of polymorph S1

The phonons here are calculated in the learned interatomic potential that was used for the structure search.

A harmonic crystal doesn't expand. A real one does because its frequencies change with strain, so that straining it can lower the phonons' free energy at the cost of some elastic energy. Two routes are taken. The first expands to first order about the static structure, which gives every direction. The second finds the least of the free energy over several volumes, which also gives the bulk modulus against temperature, but it keeps the static shape of the cell at each volume. Neither includes the change of frequency that the phonons' own amplitudes bring.

### Polymorph S1

The structure (P2_1, 28 atoms) was taken from DFT and relaxed again in the learned potential, since phonons need a structure at rest in the forces that are used. Its volume went from 29.930 to 29.721 Å³ per atom, a change of −0.7%, and the furthest that an atom moved within the cell was 0.066 Å. The conventional cell is then a = 9.723, b = 6.783 and c = 13.110 Å, with α = 90.0°, β = 105.7° and γ = 90.0°.

The force constants come from moving each of the 28 atoms of the primitive cell by ±0.02 Å along three axes, in a supercell of 196 atoms whose shortest repeat is 18.9 Å. On a mesh of 12×8×6 wave vectors, which avoids Γ, the frequencies reach 8.73 THz and average 3.35 THz. The lowest is 0.11 THz, so none is imaginary.

The mesh's modes are spread as follows, per atom of the crystal. Each mode is divided among the elements by their shares of its kinetic energy.

| Frequency (THz) | All | Mg | Br | Rb | Au |
| --- | --- | --- | --- | --- | --- |
| 0.00 to 0.29 | 0.0037 | 0.0001 | 0.0019 | 0.0005 | 0.0012 |
| 0.29 to 0.58 | 0.0430 | 0.0009 | 0.0199 | 0.0059 | 0.0163 |
| 0.58 to 0.87 | 0.1618 | 0.0015 | 0.0661 | 0.0215 | 0.0728 |
| 0.87 to 1.16 | 0.2065 | 0.0021 | 0.0832 | 0.0345 | 0.0866 |
| 1.16 to 1.45 | 0.2133 | 0.0031 | 0.0840 | 0.0650 | 0.0613 |
| 1.45 to 1.75 | 0.2292 | 0.0037 | 0.1080 | 0.0710 | 0.0465 |
| 1.75 to 2.04 | 0.2289 | 0.0047 | 0.1238 | 0.0692 | 0.0312 |
| 2.04 to 2.33 | 0.1952 | 0.0057 | 0.1207 | 0.0456 | 0.0232 |
| 2.33 to 2.62 | 0.2186 | 0.0068 | 0.1606 | 0.0348 | 0.0164 |
| 2.62 to 2.91 | 0.1998 | 0.0089 | 0.1514 | 0.0317 | 0.0078 |
| 2.91 to 3.20 | 0.1577 | 0.0110 | 0.1200 | 0.0244 | 0.0023 |
| 3.20 to 3.49 | 0.1615 | 0.0096 | 0.1337 | 0.0163 | 0.0019 |
| 3.49 to 3.78 | 0.0856 | 0.0049 | 0.0771 | 0.0031 | 0.0004 |
| 3.78 to 4.07 | 0.0381 | 0.0025 | 0.0345 | 0.0009 | 0.0002 |
| 4.07 to 4.36 | 0.0601 | 0.0065 | 0.0521 | 0.0014 | 0.0001 |
| 4.36 to 4.66 | 0.0689 | 0.0052 | 0.0620 | 0.0017 | 0.0001 |
| 4.66 to 4.95 | 0.0138 | 0.0010 | 0.0125 | 0.0002 | 0.0000 |
| 4.95 to 5.24 | 0.0429 | 0.0223 | 0.0205 | 0.0001 | 0.0000 |
| 5.24 to 5.53 | 0.0270 | 0.0182 | 0.0088 | 0.0001 | 0.0000 |
| 5.53 to 5.82 | 0.0253 | 0.0188 | 0.0064 | 0.0000 | 0.0000 |
| 5.82 to 6.11 | 0.0924 | 0.0192 | 0.0729 | 0.0001 | 0.0002 |
| 6.11 to 6.40 | 0.0981 | 0.0197 | 0.0779 | 0.0001 | 0.0004 |
| 6.69 to 6.98 | 0.0341 | 0.0286 | 0.0053 | 0.0000 | 0.0002 |
| 6.98 to 7.27 | 0.0373 | 0.0308 | 0.0059 | 0.0000 | 0.0006 |
| 7.27 to 7.56 | 0.1494 | 0.0204 | 0.0766 | 0.0001 | 0.0523 |
| 7.56 to 7.86 | 0.0629 | 0.0436 | 0.0137 | 0.0001 | 0.0055 |
| 7.86 to 8.15 | 0.0265 | 0.0231 | 0.0031 | 0.0000 | 0.0003 |
| 8.15 to 8.44 | 0.0686 | 0.0612 | 0.0069 | 0.0001 | 0.0004 |
| 8.44 to 8.73 | 0.0497 | 0.0445 | 0.0049 | 0.0001 | 0.0002 |

#### Heat capacity and entropy

With x = hν/kT, a mode adds k·x²eˣ/(eˣ − 1)² to the heat capacity, k[x/(eˣ − 1) − ln(1 − e⁻ˣ)] to the entropy, and hν/2 + kT ln(1 − e⁻ˣ) to the free energy. These are averaged over the mesh, and given per atom. The mean square frequency is 16.39 THz², which corresponds to a Debye temperature of (h/k)·√(5⟨ν²⟩/3) = 251 K.

| T (K) | Free energy (meV) | Energy (meV) | Entropy (k) | Cv (k) | Cv (J/(g K)) |
| --- | --- | --- | --- | --- | --- |
| 0 | 20.77 | 20.77 | 0.0000 | 0.0000 | 0.0000 |
| 30 | 20.23 | 21.83 | 0.6191 | 1.0175 | 0.0945 |
| 40 | 19.55 | 22.86 | 0.9603 | 1.3570 | 0.1261 |
| 50 | 18.58 | 24.15 | 1.2928 | 1.6218 | 0.1507 |
| 75 | 14.96 | 28.17 | 2.0443 | 2.0775 | 0.1930 |
| 100 | 9.85 | 32.97 | 2.6835 | 2.3580 | 0.2191 |
| 125 | 3.46 | 38.26 | 3.2303 | 2.5366 | 0.2357 |
| 150 | −4.02 | 43.86 | 3.7039 | 2.6538 | 0.2466 |
| 200 | −21.73 | 55.62 | 4.4882 | 2.7892 | 0.2592 |
| 250 | −42.47 | 67.80 | 5.1189 | 2.8597 | 0.2657 |
| 300 | −65.69 | 80.22 | 5.6442 | 2.9004 | 0.2695 |
| 350 | −91.00 | 92.78 | 6.0933 | 2.9258 | 0.2719 |
| 400 | −118.12 | 105.42 | 6.4852 | 2.9427 | 0.2734 |
| 450 | −146.82 | 118.13 | 6.8325 | 2.9545 | 0.2745 |
| 500 | −176.95 | 130.88 | 7.1443 | 2.9630 | 0.2753 |
| 600 | −240.91 | 156.46 | 7.6856 | 2.9741 | 0.2764 |
| 700 | −309.17 | 182.12 | 8.1446 | 2.9809 | 0.2770 |
| 800 | −381.11 | 207.83 | 8.5429 | 2.9854 | 0.2774 |
| 900 | −456.27 | 233.57 | 8.8948 | 2.9884 | 0.2777 |
| 1000 | −534.30 | 259.33 | 9.2097 | 2.9906 | 0.2779 |

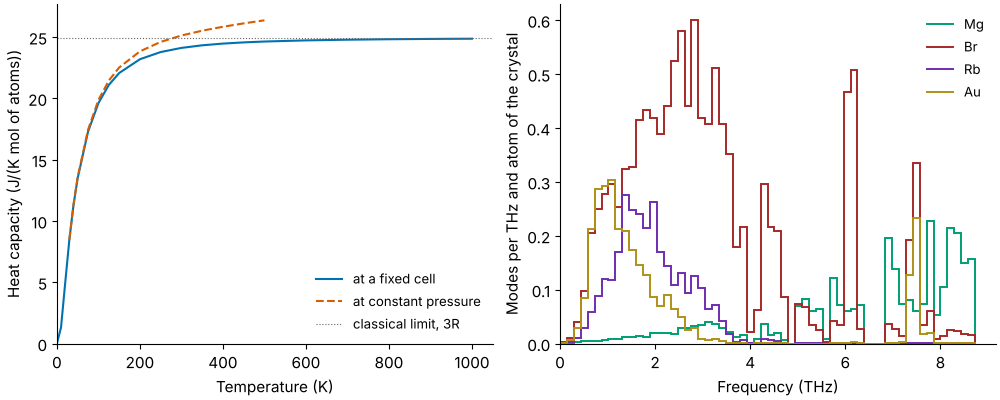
The lattice's heat capacity in S1 (left), and the density of the phonons from which it comes, divided among the elements by their shares of each mode's kinetic energy (right). The curve at constant pressure ends before the strain from warming passes 1.7% in the mean or 3% in one direction.

#### Stiffness

The cell was strained by ±0.6% in each of the six Voigt directions, with shears as engineering strains, and its atoms were relaxed each time. x, y and z are the Cartesian axes in which the conventional cell's unit vectors are a = (1.000, 0.000, −0.001), b = (0.000, 1.000, 0.000), c = (−0.271, 0.000, 0.963). Stresses are in GPa, and positive in tension.

| Strain | xx | yy | zz | yz | xz | xy | Energy (meV/atom) | Largest shift (Å) |
| --- | --- | --- | --- | --- | --- | --- | --- | --- |
| +xx | 0.173 | 0.091 | 0.078 | 0.000 | 0.009 | 0.000 | 0.098 | 0.021 |
| −xx | −0.184 | −0.097 | −0.084 | 0.000 | −0.009 | 0.000 | 0.102 | 0.021 |
| +yy | 0.092 | 0.199 | 0.074 | 0.000 | 0.002 | 0.000 | 0.114 | 0.016 |
| −yy | −0.096 | −0.210 | −0.078 | 0.000 | −0.001 | 0.000 | 0.118 | 0.017 |
| +zz | 0.077 | 0.072 | 0.162 | 0.000 | 0.019 | 0.000 | 0.091 | 0.015 |
| −zz | −0.083 | −0.077 | −0.172 | 0.000 | −0.021 | 0.000 | 0.096 | 0.015 |
| +yz | −0.001 | −0.001 | −0.002 | 0.060 | 0.000 | 0.004 | 0.035 | 0.015 |
| −yz | −0.001 | −0.001 | −0.002 | −0.060 | 0.000 | −0.004 | 0.035 | 0.015 |
| +xz | 0.008 | 0.000 | 0.018 | 0.000 | 0.047 | 0.000 | 0.028 | 0.016 |
| −xz | −0.010 | −0.002 | −0.021 | 0.000 | −0.047 | 0.000 | 0.028 | 0.016 |
| +xy | −0.001 | −0.002 | −0.001 | 0.004 | 0.000 | 0.057 | 0.034 | 0.011 |
| −xy | −0.001 | −0.002 | −0.001 | −0.004 | 0.000 | −0.057 | 0.032 | 0.011 |

Each column of the stiffness is the difference between two such stresses over 0.012. So C₁₁ = (0.173 − (−0.184))/0.012 = 29.8 GPa. Making the matrix symmetric and giving it the relaxed structure's symmetry changes no entry by more than 0.1 GPa.

| C (GPa) | xx | yy | zz | yz | xz | xy |
| --- | --- | --- | --- | --- | --- | --- |
| xx | 29.8 | 15.7 | 13.4 | 0.0 | 1.5 | 0.0 |
| yy | 15.7 | 34.1 | 12.5 | 0.0 | 0.2 | 0.0 |
| zz | 13.4 | 12.5 | 27.8 | 0.0 | 3.3 | 0.0 |
| yz | 0.0 | 0.0 | 0.0 | 10.0 | 0.0 | 0.6 |
| xz | 1.5 | 0.2 | 3.3 | 0.0 | 7.9 | 0.0 |
| xy | 0.0 | 0.0 | 0.0 | 0.6 | 0.0 | 9.6 |

Its least eigenvalue is 7.2 GPa, so it resists every strain. Its inverse is the compliance S, and one over the sum of S's upper left nine entries is the static bulk modulus under even pressure, 18.7 GPa.

#### Grüneisen parameters

The force constants were calculated again in each of the twelve strained cells. A mode with eigenvector e and angular frequency ω then has γᵢ = −⟨e|∂D/∂εᵢ|e⟩/(2ω²) = −∂ln ω/∂εᵢ, where D is the dynamical matrix, and its volume parameter is the mean of γ along x, y and z. The optical modes at Γ are these. Each tensor is given the relaxed structure's symmetry, since a supercell can have less. Modes within 0.005 THz share their mean. No separate long-range electric term is added to the phonons, so the splitting of longitudinal from transverse optical modes is missing at Γ and rough near it.

| Mode | THz | Mostly | γ xx | γ yy | γ zz | γ volume |
| --- | --- | --- | --- | --- | --- | --- |
| 4 | 0.64 | Br 49% | 1.75 | 1.33 | 1.10 | 1.39 |
| 5 | 0.74 | Au 45% | 2.87 | 1.24 | 4.29 | 2.80 |
| 6 | 0.86 | Au 54% | 1.79 | 1.60 | 3.42 | 2.27 |
| 7 | 0.90 | Br 39% | 2.47 | 1.61 | 2.02 | 2.03 |
| 8 | 0.91 | Br 57% | 1.50 | 1.36 | 3.01 | 1.96 |
| 9 | 0.94 | Br 49% | 1.37 | 2.46 | 3.17 | 2.33 |
| 10 | 1.03 | Br 47% | 1.71 | 1.52 | 1.52 | 1.58 |
| 11 | 1.06 | Au 54% | 1.63 | 3.09 | 2.19 | 2.30 |
| 12 | 1.13 | Au 45% | 1.39 | 1.43 | 2.31 | 1.71 |
| 13 | 1.18 | Au 42% | 1.98 | 2.73 | 3.63 | 2.78 |
| 14 | 1.20 | Br 41% | 1.31 | 1.60 | 1.27 | 1.40 |
| 15 | 1.27 | Rb 44% | 1.16 | 2.79 | −0.11 | 1.28 |
| 16 | 1.33 | Au 39% | 0.96 | 2.11 | 2.15 | 1.74 |
| 17 | 1.44 | Br 82% | 1.35 | 1.59 | 2.91 | 1.95 |
| 18 | 1.45 | Rb 40% | 1.35 | 1.59 | 2.91 | 1.95 |
| 19 | 1.46 | Rb 42% | 1.62 | 2.80 | 1.64 | 2.02 |
| 20 | 1.55 | Au 47% | 1.01 | 1.23 | 1.99 | 1.41 |
| 21 | 1.57 | Rb 54% | 1.61 | 2.67 | 1.43 | 1.90 |
| 22 | 1.63 | Br 58% | 1.44 | 2.89 | 1.40 | 1.91 |
| 23 | 1.67 | Au 48% | 0.12 | 1.75 | 2.09 | 1.32 |
| 24 | 1.69 | Rb 39% | 1.84 | 2.55 | 2.29 | 2.22 |
| 25 | 1.79 | Br 61% | 1.90 | 2.41 | 1.72 | 2.01 |
| 26 | 1.80 | Br 67% | 1.96 | 1.87 | 2.10 | 1.97 |
| 27 | 1.90 | Br 46% | 1.03 | 1.56 | 1.39 | 1.33 |
| 28 | 1.94 | Br 62% | 2.34 | 2.49 | 1.37 | 2.07 |
| 29 | 1.95 | Rb 48% | 1.49 | 1.36 | 1.37 | 1.41 |
| 30 | 1.99 | Br 61% | 0.96 | 1.18 | 1.46 | 1.20 |
| 31 | 2.03 | Br 58% | 1.74 | 3.30 | 1.05 | 2.03 |
| 32 | 2.11 | Br 90% | 1.97 | 1.00 | 0.69 | 1.22 |
| 33 | 2.12 | Br 53% | 1.34 | 1.61 | 1.42 | 1.46 |
| 34 | 2.23 | Br 92% | 0.79 | 1.29 | 1.49 | 1.19 |
| 35 | 2.29 | Br 53% | 1.15 | 1.11 | 1.44 | 1.24 |
| 36 | 2.30 | Br 53% | 2.42 | 1.33 | 2.48 | 2.08 |
| 37 | 2.41 | Br 57% | 0.94 | 1.11 | 0.78 | 0.94 |
| 38 | 2.43 | Br 66% | 1.83 | 1.92 | 2.34 | 2.03 |
| 39 | 2.46 | Br 68% | 1.13 | 1.40 | 0.56 | 1.03 |
| 40 | 2.51 | Br 82% | 1.88 | 1.80 | 0.95 | 1.54 |
| 41 | 2.52 | Br 94% | 1.27 | 0.80 | 1.18 | 1.08 |
| 42 | 2.57 | Br 80% | 1.38 | 1.59 | 1.41 | 1.46 |
| 43 | 2.63 | Br 79% | 1.94 | 1.48 | 0.79 | 1.40 |
| 44 | 2.68 | Br 52% | 1.38 | 1.63 | 2.42 | 1.81 |
| 45 | 2.70 | Br 85% | 1.06 | 1.92 | 1.95 | 1.64 |
| 46 | 2.79 | Br 78% | 1.08 | 1.64 | 1.52 | 1.41 |
| 47 | 2.89 | Br 80% | 1.75 | 1.18 | 1.23 | 1.39 |
| 48 | 2.93 | Br 70% | 1.65 | 1.47 | 2.28 | 1.80 |
| 49 | 2.98 | Br 68% | 1.72 | 2.01 | 1.83 | 1.85 |
| 50 | 3.10 | Br 77% | 2.57 | 1.12 | 0.96 | 1.55 |
| 51 | 3.13 | Br 78% | 0.59 | 0.90 | 0.52 | 0.67 |
| 52 | 3.15 | Br 71% | 1.32 | 1.29 | 1.27 | 1.29 |
| 53 | 3.26 | Br 87% | 2.50 | 1.45 | 1.03 | 1.66 |
| 54 | 3.28 | Br 84% | 1.41 | 1.39 | 1.35 | 1.38 |
| 55 | 3.29 | Br 78% | 1.07 | 0.95 | 1.71 | 1.25 |
| 56 | 3.41 | Br 91% | 0.74 | 1.74 | 0.75 | 1.08 |
| 57 | 3.51 | Br 76% | 2.09 | 2.36 | 0.54 | 1.67 |
| 58 | 3.51 | Br 96% | 1.01 | 1.66 | 0.89 | 1.19 |
| 59 | 3.56 | Br 86% | 0.96 | 1.81 | 0.99 | 1.25 |
| 60 | 3.84 | Br 80% | 1.35 | 0.43 | 0.68 | 0.82 |
| 61 | 4.20 | Br 95% | 1.20 | 0.83 | 0.78 | 0.93 |
| 62 | 4.37 | Br 98% | 0.54 | 1.23 | 0.98 | 0.92 |
| 63 | 4.38 | Br 88% | 0.54 | 1.23 | 0.98 | 0.92 |
| 64 | 4.78 | Br 93% | 2.32 | 0.84 | 0.48 | 1.22 |
| 65 | 4.99 | Mg 59% | 7.18 | 2.14 | 0.17 | 3.16 |
| 66 | 5.08 | Br 56% | 7.04 | 2.27 | 0.24 | 3.19 |
| 67 | 5.92 | Mg 71% | 2.75 | 2.96 | 0.14 | 1.95 |
| 68 | 5.99 | Br 96% | 0.20 | 0.09 | −0.21 | 0.03 |
| 69 | 6.05 | Br 94% | 0.27 | 0.20 | 0.21 | 0.23 |
| 70 | 6.17 | Br 95% | 0.29 | 0.29 | 0.06 | 0.21 |
| 71 | 6.18 | Mg 79% | 2.94 | 1.90 | 0.03 | 1.63 |
| 72 | 6.23 | Br 99% | 0.17 | 0.18 | 0.33 | 0.22 |
| 73 | 6.92 | Mg 83% | 0.05 | 2.21 | 0.84 | 1.03 |
| 74 | 6.99 | Mg 82% | 0.12 | 2.47 | 0.80 | 1.13 |
| 75 | 7.35 | Mg 62% | 0.44 | 0.61 | 0.92 | 0.66 |
| 76 | 7.40 | Br 56% | 0.07 | 0.07 | −0.02 | 0.04 |
| 77 | 7.47 | Br 55% | 0.17 | 0.16 | 0.12 | 0.15 |
| 78 | 7.49 | Br 49% | 0.18 | 0.22 | 0.46 | 0.29 |
| 79 | 7.53 | Br 45% | 0.25 | 0.38 | 0.40 | 0.34 |
| 80 | 7.64 | Mg 66% | 0.13 | 0.23 | 0.93 | 0.43 |
| 81 | 7.92 | Mg 89% | −0.47 | 0.56 | 0.85 | 0.31 |
| 82 | 8.34 | Mg 90% | 0.31 | 1.44 | 0.63 | 0.79 |
| 83 | 8.38 | Mg 89% | 0.02 | 0.83 | 0.46 | 0.44 |
| 84 | 8.56 | Mg 89% | 0.38 | 0.80 | 0.82 | 0.67 |

Over the whole mesh, with the branches numbered by frequency at each wave vector:

| Branch | Range (THz) | Mean γ | Its standard deviation | Heat capacity at 300 K (k) | Mostly |
| --- | --- | --- | --- | --- | --- |
| 1 | 0.11 to 0.68 | 1.81 | 0.57 | 0.999 | Br 45% |
| 2 | 0.13 to 0.71 | 1.95 | 0.35 | 0.999 | Br 44% |
| 3 | 0.23 to 0.78 | 1.93 | 0.42 | 0.999 | Au 45% |
| 4 | 0.60 to 0.80 | 1.94 | 0.33 | 0.999 | Au 47% |
| 5 | 0.67 to 0.90 | 2.10 | 0.32 | 0.999 | Au 44% |
| 6 | 0.75 to 0.93 | 2.03 | 0.29 | 0.998 | Au 44% |
| 7 | 0.81 to 0.97 | 1.99 | 0.30 | 0.998 | Au 42% |
| 8 | 0.87 to 1.02 | 2.13 | 0.24 | 0.998 | Au 42% |
| 9 | 0.92 to 1.08 | 2.10 | 0.24 | 0.998 | Br 41% |
| 10 | 0.95 to 1.11 | 2.00 | 0.19 | 0.998 | Au 43% |
| 11 | 1.06 to 1.15 | 1.90 | 0.24 | 0.997 | Br 41% |
| 12 | 1.11 to 1.21 | 1.91 | 0.25 | 0.997 | Au 43% |
| 13 | 1.17 to 1.28 | 1.84 | 0.24 | 0.997 | Br 40% |
| 14 | 1.20 to 1.32 | 1.78 | 0.25 | 0.997 | Br 40% |
| 15 | 1.26 to 1.37 | 1.76 | 0.21 | 0.996 | Br 40% |
| 16 | 1.29 to 1.41 | 1.82 | 0.23 | 0.996 | Br 39% |
| 17 | 1.36 to 1.44 | 1.89 | 0.23 | 0.996 | Br 39% |
| 18 | 1.39 to 1.50 | 1.87 | 0.27 | 0.996 | Br 40% |
| 19 | 1.44 to 1.58 | 1.86 | 0.25 | 0.995 | Br 43% |
| 20 | 1.50 to 1.60 | 1.76 | 0.24 | 0.995 | Br 45% |
| 21 | 1.52 to 1.66 | 1.68 | 0.17 | 0.995 | Br 47% |
| 22 | 1.58 to 1.70 | 1.73 | 0.18 | 0.994 | Br 50% |
| 23 | 1.62 to 1.74 | 1.83 | 0.17 | 0.994 | Br 50% |
| 24 | 1.66 to 1.78 | 1.87 | 0.17 | 0.994 | Br 53% |
| 25 | 1.72 to 1.82 | 1.84 | 0.15 | 0.993 | Br 54% |
| 26 | 1.75 to 1.85 | 1.83 | 0.19 | 0.993 | Br 56% |
| 27 | 1.81 to 1.91 | 1.68 | 0.19 | 0.993 | Br 55% |
| 28 | 1.86 to 1.96 | 1.67 | 0.12 | 0.992 | Br 50% |
| 29 | 1.90 to 2.01 | 1.67 | 0.14 | 0.992 | Br 55% |
| 30 | 1.93 to 2.07 | 1.68 | 0.14 | 0.992 | Br 53% |
| 31 | 1.99 to 2.13 | 1.62 | 0.16 | 0.991 | Br 55% |
| 32 | 2.05 to 2.17 | 1.41 | 0.19 | 0.991 | Br 61% |
| 33 | 2.08 to 2.23 | 1.36 | 0.14 | 0.990 | Br 61% |
| 34 | 2.11 to 2.26 | 1.39 | 0.16 | 0.990 | Br 61% |
| 35 | 2.20 to 2.30 | 1.20 | 0.17 | 0.989 | Br 63% |
| 36 | 2.26 to 2.38 | 1.20 | 0.16 | 0.989 | Br 67% |
| 37 | 2.31 to 2.41 | 1.23 | 0.15 | 0.988 | Br 72% |
| 38 | 2.37 to 2.46 | 1.19 | 0.16 | 0.988 | Br 75% |
| 39 | 2.42 to 2.50 | 1.21 | 0.15 | 0.987 | Br 73% |
| 40 | 2.47 to 2.55 | 1.37 | 0.11 | 0.987 | Br 72% |
| 41 | 2.50 to 2.59 | 1.43 | 0.12 | 0.986 | Br 73% |
| 42 | 2.54 to 2.65 | 1.45 | 0.10 | 0.986 | Br 76% |
| 43 | 2.60 to 2.70 | 1.48 | 0.13 | 0.985 | Br 77% |
| 44 | 2.64 to 2.77 | 1.59 | 0.12 | 0.985 | Br 74% |
| 45 | 2.71 to 2.81 | 1.65 | 0.17 | 0.984 | Br 74% |
| 46 | 2.76 to 2.85 | 1.60 | 0.14 | 0.983 | Br 76% |
| 47 | 2.80 to 2.90 | 1.60 | 0.11 | 0.983 | Br 78% |
| 48 | 2.82 to 2.95 | 1.58 | 0.17 | 0.982 | Br 75% |
| 49 | 2.91 to 3.06 | 1.55 | 0.15 | 0.981 | Br 75% |
| 50 | 2.96 to 3.12 | 1.55 | 0.17 | 0.981 | Br 73% |
| 51 | 3.00 to 3.18 | 1.41 | 0.29 | 0.980 | Br 77% |
| 52 | 3.03 to 3.22 | 1.49 | 0.32 | 0.979 | Br 80% |
| 53 | 3.18 to 3.33 | 1.38 | 0.14 | 0.978 | Br 82% |
| 54 | 3.24 to 3.35 | 1.24 | 0.11 | 0.977 | Br 81% |
| 55 | 3.30 to 3.45 | 1.15 | 0.12 | 0.976 | Br 82% |
| 56 | 3.32 to 3.46 | 1.18 | 0.13 | 0.976 | Br 85% |
| 57 | 3.38 to 3.56 | 1.37 | 0.18 | 0.974 | Br 87% |
| 58 | 3.49 to 3.62 | 1.16 | 0.12 | 0.973 | Br 91% |
| 59 | 3.56 to 3.95 | 0.91 | 0.10 | 0.971 | Br 90% |
| 60 | 3.75 to 3.98 | 0.87 | 0.04 | 0.969 | Br 91% |
| 61 | 4.18 to 4.36 | 1.15 | 0.16 | 0.962 | Br 86% |
| 62 | 4.26 to 4.41 | 1.15 | 0.13 | 0.961 | Br 89% |
| 63 | 4.36 to 4.62 | 0.99 | 0.10 | 0.958 | Br 90% |
| 64 | 4.50 to 4.77 | 1.20 | 0.13 | 0.955 | Br 90% |
| 65 | 5.00 to 5.39 | 2.87 | 0.15 | 0.946 | Mg 56% |
| 66 | 5.07 to 5.54 | 2.77 | 0.25 | 0.942 | Mg 60% |
| 67 | 5.68 to 5.99 | 2.06 | 0.47 | 0.931 | Mg 70% |
| 68 | 5.82 to 6.06 | 0.64 | 0.82 | 0.927 | Br 76% |
| 69 | 6.03 to 6.15 | 0.30 | 0.30 | 0.925 | Br 91% |
| 70 | 6.09 to 6.20 | 0.30 | 0.23 | 0.923 | Br 91% |
| 71 | 6.12 to 6.23 | 0.36 | 0.26 | 0.922 | Br 91% |
| 72 | 6.15 to 6.32 | 0.98 | 0.63 | 0.921 | Br 61% |
| 73 | 6.88 to 6.99 | 0.92 | 0.08 | 0.903 | Mg 84% |
| 74 | 7.00 to 7.25 | 0.89 | 0.11 | 0.899 | Mg 82% |
| 75 | 7.29 to 7.41 | 0.29 | 0.24 | 0.891 | Br 45% |
| 76 | 7.39 to 7.45 | 0.15 | 0.08 | 0.891 | Br 52% |
| 77 | 7.41 to 7.49 | 0.21 | 0.07 | 0.889 | Br 53% |
| 78 | 7.47 to 7.52 | 0.20 | 0.04 | 0.888 | Br 55% |
| 79 | 7.52 to 7.78 | 0.40 | 0.10 | 0.884 | Mg 55% |
| 80 | 7.62 to 7.88 | 0.58 | 0.13 | 0.880 | Mg 75% |
| 81 | 7.93 to 8.27 | 0.45 | 0.12 | 0.871 | Mg 88% |
| 82 | 8.17 to 8.36 | 0.52 | 0.12 | 0.866 | Mg 89% |
| 83 | 8.31 to 8.64 | 0.70 | 0.08 | 0.861 | Mg 90% |
| 84 | 8.50 to 8.73 | 0.71 | 0.07 | 0.856 | Mg 90% |

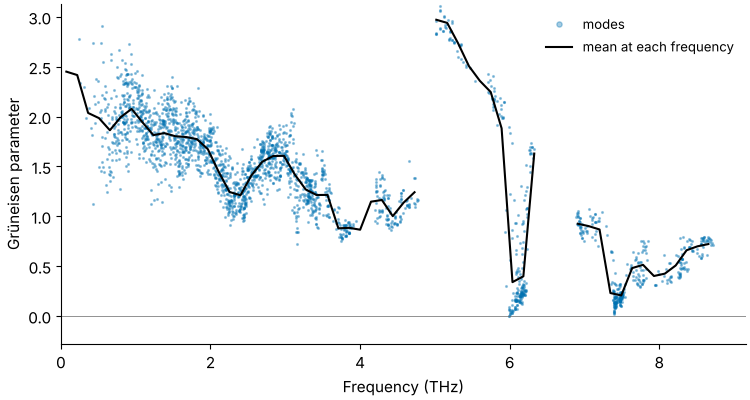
The volume Grüneisen parameters of 2,500 modes of S1 picked at random from the mesh, of which 5 lie outside the plot. A positive one softens as the crystal swells. Modes with a negative one hold 0.1% of the heat capacity at 300 K.

#### Expansion to first order

Warming at a fixed cell builds up a thermal pressure, positive in compression, whose slope with temperature is Σ c·γᵢ/V over the modes, where c is a mode's heat capacity. Letting the cell yield turns that into α = S·Σ c·γ/V. At 300 K, Cv = 2.9004 k per atom and V = 29.721 Å³ per atom, so Cv/V = 1.3474 MPa/K.

| Direction | γ, weighted by heat capacity | Thermal pressure's slope (MPa/K) | α (10⁻⁶/K) |
| --- | --- | --- | --- |
| xx | 1.413 | 1.904 | 31.50 |
| yy | 1.515 | 2.041 | 32.50 |
| zz | 1.319 | 1.777 | 35.30 |
| yz | 0.000 | 0.000 | 0.00 |
| xz | 0.065 | 0.087 | −10.44 |
| xy | 0.000 | 0.000 | 0.00 |

The first three add up to a volume coefficient of 99.3×10⁻⁶/K, and the shears are engineering strains. The tensor's principal values are 27.8, 32.5, 39.0×10⁻⁶/K. Zero-point motion alone swells the static cell by 0.63% in volume. The heat capacity at constant pressure adds T·V·α·C·α, which is 0.1215 k per atom at 300 K.

| T (K) | γ = αBV/Cv | α along a (10⁻⁶/K) | along b | along c | α volume | Volume over the static one (%) | Cp (J/(K mol of atoms)) |
| --- | --- | --- | --- | --- | --- | --- | --- |
| 30 | 1.736 | 8.77 | 13.35 | 22.44 | 43.80 | 0.682 | 8.480 |
| 40 | 1.675 | 12.54 | 17.37 | 27.69 | 56.37 | 0.732 | 11.326 |
| 50 | 1.629 | 16.00 | 20.24 | 30.92 | 65.53 | 0.793 | 13.557 |
| 75 | 1.544 | 22.39 | 24.77 | 34.60 | 79.55 | 0.977 | 17.434 |
| 100 | 1.487 | 26.01 | 27.41 | 35.96 | 86.99 | 1.186 | 19.862 |
| 125 | 1.451 | 28.06 | 29.08 | 36.63 | 91.31 | 1.409 | 21.444 |
| 150 | 1.428 | 29.27 | 30.18 | 37.01 | 93.99 | 1.641 | 22.516 |
| 200 | 1.401 | 30.55 | 31.45 | 37.42 | 96.96 | 2.119 | 23.832 |
| 250 | 1.388 | 31.17 | 32.12 | 37.63 | 98.45 | 2.608 | 24.604 |
| 300 | 1.380 | 31.51 | 32.50 | 37.74 | 99.30 | 3.103 | 25.126 |
| 350 | 1.375 | 31.71 | 32.74 | 37.82 | 99.82 | 3.600 | 25.518 |
| 400 | 1.372 | 31.85 | 32.90 | 37.86 | 100.17 | 4.101 | 25.839 |
| 450 | 1.370 | 31.94 | 33.01 | 37.90 | 100.41 | 4.602 | 26.115 |
| 500 | 1.369 | 32.01 | 33.09 | 37.92 | 100.58 | 5.105 | 26.364 |

Under 30 K the mesh is too coarse for the few modes that count. By 600 K the strain from warming has passed 1.7% in the mean or 3% in one direction, and a theory of first order gives no value.

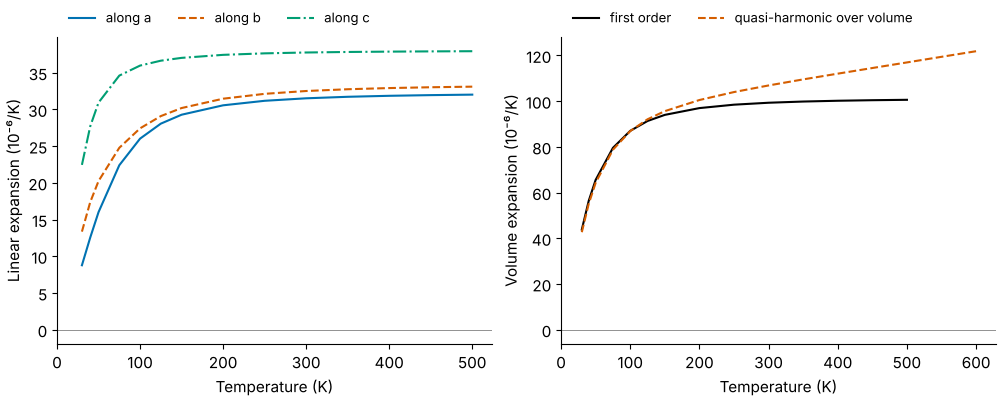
The coefficients of thermal expansion of S1, along the conventional cell's axes to first order (left) and of its volume (right). The first-order curves end before the strain from warming passes 1.7% in the mean or 3% in one direction. The quasi-harmonic curve ends where its least free energy leaves the volumes in the fit, or at 1,000 K.

#### The quasi-harmonic approximation over volume

At each of these volumes the cell's shape and the atoms were relaxed in the static potential, and the phonons were calculated again. Energies are in meV per atom, the static one being measured from the static minimum.

| Change (%) | Volume (Å³/atom) | Static energy | Static pressure (GPa) | Lowest mode (THz) | Mean (THz) | Phonons' free energy at 0 K | 300 K | 600 K | 900 K | In the fit |
| --- | --- | --- | --- | --- | --- | --- | --- | --- | --- | --- |
| −3.5 | 28.680 | 2.33 | 0.751 | 0.12 | 3.475 | 21.56 | −61.99 | −233.62 | −445.37 | yes |
| −2.0 | 29.126 | 0.73 | 0.405 | 0.11 | 3.420 | 21.22 | −63.54 | −236.68 | −449.94 | yes |
| −1.0 | 29.423 | 0.18 | 0.195 | 0.11 | 3.382 | 20.98 | −64.69 | −238.94 | −453.32 | yes |
| 0.0 | 29.721 | 0.00 | 0.000 | 0.11 | 3.349 | 20.77 | −65.69 | −240.92 | −456.28 | yes |
| 1.0 | 30.018 | 0.17 | −0.179 | 0.10 | 3.313 | 20.55 | −66.81 | −243.11 | −459.56 | yes |
| 2.0 | 30.315 | 0.66 | −0.346 | 0.10 | 3.284 | 20.37 | −67.68 | −244.82 | −462.11 | yes |
| 3.5 | 30.761 | 1.94 | −0.573 | 0.09 | 3.237 | 20.08 | −69.18 | −247.79 | −466.55 | yes |
| 5.0 | 31.207 | 3.82 | −0.773 | 0.09 | 3.194 | 19.81 | −70.67 | −250.73 | −470.95 | yes |
| 7.0 | 31.801 | 7.12 | −0.995 | 0.08 | 3.143 | 19.50 | −72.53 | −254.40 | −476.44 | yes |
| 9.5 | 32.544 | 12.22 | −1.182 | 0.05i | 3.091 | 19.17 | −74.98 | −259.26 | −483.70 | no |

Modes that are imaginary or under 0.1 THz are left out of the sums, and take their entropy with them. So the fit uses the longest run of volumes round the static one in which a real lowest mode keeps a third of its frequency, the share that is left out changes by under 0.05%, the cell relaxed, and the results lie on smooth curves.

The static energy is fitted by a third-order Birch–Murnaghan curve, which gives the calculated pressures within 0.01 GPa, and the phonons' free energy by a parabola, which misses it at 300 K by at most 0.084 meV per atom. Their sum F is least at the equilibrium volume. There B = V·∂²F/∂V², α = (∂s/∂V)/B with s the entropy, and Cp = Cv + T·V·B·α².

| T (K) | Volume (Å³/atom) | B (GPa) | α volume (10⁻⁶/K) | The same to first order | Cp (J/(K mol of atoms)) |
| --- | --- | --- | --- | --- | --- |
| 0 | 29.9006 | 18.4 | 0.0 | 0.0 | 0.000 |
| 50 | 29.9498 | 18.2 | 64.3 | 65.5 | 13.650 |
| 75 | 30.0036 | 18.0 | 78.7 | 79.6 | 17.516 |
| 100 | 30.0660 | 17.7 | 86.9 | 87.0 | 19.931 |
| 125 | 30.1339 | 17.5 | 92.1 | 91.3 | 21.501 |
| 150 | 30.2041 | 17.3 | 95.6 | 94.0 | 22.562 |
| 200 | 30.3531 | 16.8 | 100.5 | 97.0 | 23.865 |
| 250 | 30.5092 | 16.3 | 104.0 | 98.5 | 24.633 |
| 300 | 30.6699 | 15.9 | 106.9 | 99.3 | 25.158 |
| 350 | 30.8368 | 15.4 | 109.5 | 99.8 | 25.562 |
| 400 | 31.0077 | 15.0 | 112.0 | 100.2 | 25.900 |
| 450 | 31.1840 | 14.6 | 114.5 | 100.4 | 26.202 |
| 500 | 31.3650 | 14.1 | 116.9 | 100.6 | 26.481 |
| 600 | 31.7418 | 13.3 | 121.8 | none | 27.008 |

By 700 K the least free energy has left the volumes in the fit, and no value is given.

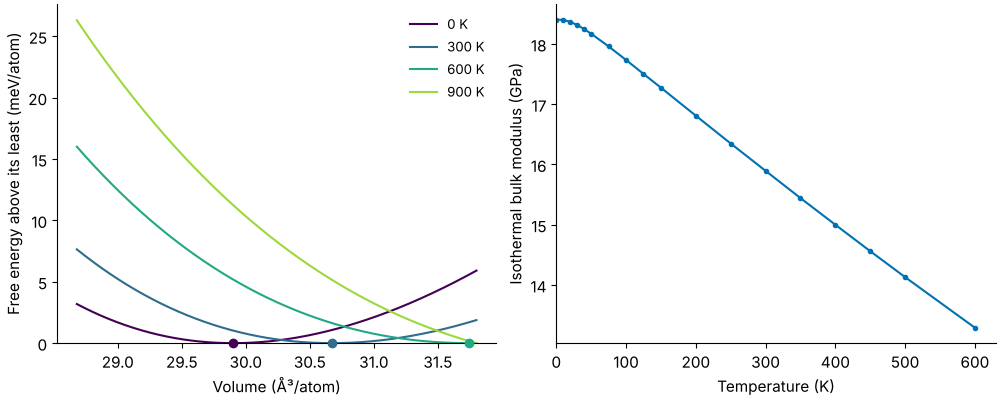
The fitted quasi-harmonic free energy of S1 against volume, each curve measured from its own lowest value, with a dot on each minimum that lies inside the range (left). The bulk modulus is the curvature at the minimum (right).

#### Error bars

The first-order calculation was repeated with a supercell of 112 atoms, a mesh of 8×6×4 and strains of ±1.0%. Its lowest mode is 0.15 THz. At 300 K the two runs give the following.

| Run | α along a (10⁻⁶/K) | along b | along c | α volume | γ = αBV/Cv | Static B (GPa) | Cp (J/(K mol of atoms)) | Entropy (J/(K mol of atoms)) |
| --- | --- | --- | --- | --- | --- | --- | --- | --- |
| Main | 31.51 | 32.50 | 37.74 | 99.30 | 1.38 | 18.73 | 25.13 | 46.93 |
| Repeated | 35.73 | 31.46 | 33.50 | 97.50 | 1.35 | 18.71 | 25.10 | 46.97 |

The fit over volume was repeated without an outer volume.

| Fit | B (GPa) | α volume (10⁻⁶/K) |
| --- | --- | --- |
| All volumes | 15.89 | 106.87 |
| Without the smallest | 15.96 | 106.44 |
| Without the largest | 16.04 | 105.61 |

| Value | Source | Arithmetic | Change |
| --- | --- | --- | --- |
| Volume expansion, first order (10⁻⁶/K) | supercell, mesh and strain | 97.50 − 99.30 | −1.80 |
| Volume expansion, first order (10⁻⁶/K) | the two theories | 106.87 − 99.30 | 7.57 |
| Volume expansion, quasi-harmonic over volume (10⁻⁶/K) | the two theories | 99.30 − 106.87 | −7.57 |
| Volume expansion, quasi-harmonic over volume (10⁻⁶/K) | the fit's range | 105.61 − 106.87 | −1.26 |
| Grüneisen parameter, αBV/Cv | supercell, mesh and strain | 1.35 − 1.38 | −0.03 |
| Grüneisen parameter, αBV/Cv | the two theories | 7.57 × 0.0139, which is BV/Cv in 10⁶ K | 0.11 |
| Cp (J/(K mol of atoms)) | supercell, mesh and strain | 25.10 − 25.13 | −0.03 |
| Cp (J/(K mol of atoms)) | the expansion's bar | 2 × 7.78/99.30 × 1.01, which is Cp − Cv | 0.16 |
| Vibrational entropy (J/(K mol of atoms)) | supercell, mesh and strain | 46.97 − 46.93 | 0.04 |
| Static bulk modulus (GPa) | supercell, mesh and strain | 18.71 − 18.73 | −0.02 |
| Bulk modulus, quasi-harmonic over volume (GPa) | the fit's range | 16.04 − 15.89 | 0.15 |

A value's bar is the root of the sum of the squares of its changes, and at least one in the last place that is printed.

### The polymorph's values

| At 300 K | Value | Error bar | The bar covers |
| --- | --- | --- | --- |
| Volume expansion, first order (10⁻⁶/K) | 99.3 | ±7.8 | supercell, mesh and strain; the two theories |
| Volume expansion, quasi-harmonic over volume (10⁻⁶/K) | 106.9 | ±7.7 | the two theories; the fit's range |
| Grüneisen parameter, αBV/Cv | 1.38 | ±0.11 | supercell, mesh and strain; the two theories |
| Cp (J/(K mol of atoms)) | 25.13 | ±0.16 | supercell, mesh and strain; the expansion's bar |
| Vibrational entropy (J/(K mol of atoms)) | 46.93 | ±0.04 | supercell, mesh and strain |
| Static bulk modulus (GPa) | 18.7 | ±0.1 | supercell, mesh and strain |
| Bulk modulus, quasi-harmonic over volume (GPa) | 15.9 | ±0.1 | the fit's range |
| Cp (J/(g K)) | 0.281 | ±0.002 | supercell, mesh and strain; the expansion's bar |
| Debye temperature of the hot limit, from the mean square frequency (K) | 251 | not calculated | nothing |

The linear expansion of S1 at 300 K, to first order and in 10⁻⁶/K, is:

| Run | Along a | Along b | Along c | Least principal value | Middle | Greatest |
| --- | --- | --- | --- | --- | --- | --- |
| Main | 31.5 | 32.5 | 37.7 | 27.8 | 32.5 | 39.0 |
| Repeated with other settings | 35.7 | 31.5 | 33.5 | 27.0 | 31.5 | 39.0 |

As a test, six supercells were drawn from the harmonic phonons' own distribution of displacements, with zero-point motion. This is the rms force that the harmonic constants miss in them, as a share of the whole, at the first of 100, 300 and 600 K where it passes 40%. A large share need not shift an element's mean frequency much.

| T (K) | All atoms of S1 | Mg | Br | Rb | Au |
| --- | --- | --- | --- | --- | --- |
| 300 | 33% | 38% | 33% | 42% | 26% |
| 600 | 48% | 48% | 47% | 62% | 41% |

No bar covers anharmonicity beyond the quasi-harmonic level or the functional's error. In S1 48% of the rms force at 600 K isn't harmonic, so its values at that temperature and above are rough. For Rb in S1 42% of the rms force isn't harmonic at 300 K, so that element's motion is rough from there. No separate long-range electric term is added to the phonons, so the splitting of longitudinal from transverse optical modes is missing at Γ and rough near it. Values above room temperature assume that the phase survives.

## Thermal conductivity of the lattice of polymorph S1

The phonons here are calculated in the learned interatomic potential that was used for the structure search.

Phonons carry heat in two ways. Each mode travels as a particle until it is scattered, which gives κ = Σ c·v·v·τ/V from its heat capacity c, group velocity v and lifetime τ. Where branches lie closer together than their widths, heat also passes between them like a wave. That second part, the coherence, comes from the terms of the Green–Kubo formula that join two different branches at one wave vector, each weighted by a Lorentzian of their difference in frequency with the sum of their widths. It is negligible in simple crystals, but its share grows with temperature, and it can dominate in large or soft cells. Both need the modes' widths, and so the cubic part of the energy.

### Polymorph S1

The structure (28 atoms in the primitive cell) is at rest in the potential, and its harmonic constants come from a supercell of 196 atoms.

#### How anharmonic it is

Six supercells were drawn at each temperature from the harmonic phonons' own distribution of displacements, with zero-point motion and without modes under 0.3 THz. The measure is the rms of the force that the harmonic constants miss, over the rms of the whole force. Perturbation theory is taken here to be rough where that passes 0.4.

| T (K) | All atoms | Mg | Br | Rb | Au |
| --- | --- | --- | --- | --- | --- |
| 100 | 0.207 | 0.242 | 0.200 | 0.263 | 0.188 |
| 300 | 0.329 | 0.376 | 0.326 | 0.424 | 0.260 |
| 600 | 0.480 | 0.482 | 0.475 | 0.615 | 0.411 |

#### Third-order force constants

Each atom of the primitive cell was moved by ±0.03 Å along each axis, together with each atom within 6.90 Å of it, in a supercell of 112 atoms. That took 48,960 supercells. From the force F on a third atom, Φ = −[F(+,+) − F(+,−) − F(−,+) + F(−,−)]/(4h²), where h is the step. The constants were kept for the 35,494 ordered sets of three atoms, the first in the primitive cell, that all lie within that range of one another. They should not depend on the order of the three, and averaging over the orders changed them by 1.81%. They should also sum to zero over any one atom, since moving the whole crystal costs nothing. The cut-off breaks that rule slightly, and restoring it changed them by 0.65%.

#### Widths

A mode decays into two others, or merges with one, at a rate given by the golden rule, and its width is that rate over 2π. The sum runs over a mesh of 192 wave vectors, of which 70 are distinct, with tetrahedra for the conservation of energy. Natural isotopes add a width that doesn't depend on temperature. Widths here are full widths in THz, and a lifetime is τ = 1/(2π × width). These are the optical modes at Γ. The rule fails for a mode that is wider than its frequency, and overstates the isotopes' width in a flat branch. No separate long-range electric term is added to the phonons, so the splitting of longitudinal from transverse optical modes is missing at Γ and rough near it.

| Mode | THz | Width at 100 K | 300 K | 600 K | From isotopes | Lifetime at 300 K (ps) |
| --- | --- | --- | --- | --- | --- | --- |
| 4 | 0.64 | 0.0156 | 0.0490 | 0.0984 | 0.0000 | 3.25 |
| 5 | 0.74 | 0.0176 | 0.0559 | 0.1125 | 0.0000 | 2.85 |
| 6 | 0.86 | 0.0134 | 0.0428 | 0.0861 | 0.0000 | 3.72 |
| 7 | 0.90 | 0.0230 | 0.0725 | 0.1457 | 0.0001 | 2.19 |
| 8 | 0.91 | 0.0196 | 0.0616 | 0.1237 | 0.0001 | 2.58 |
| 9 | 0.94 | 0.0272 | 0.0860 | 0.1728 | 0.0001 | 1.85 |
| 10 | 1.03 | 0.0149 | 0.0472 | 0.0950 | 0.0000 | 3.37 |
| 11 | 1.06 | 0.0197 | 0.0622 | 0.1251 | 0.0001 | 2.55 |
| 12 | 1.13 | 0.0161 | 0.0508 | 0.1022 | 0.0001 | 3.12 |
| 13 | 1.18 | 0.0320 | 0.1008 | 0.2027 | 0.0000 | 1.58 |
| 14 | 1.20 | 0.0181 | 0.0580 | 0.1170 | 0.0001 | 2.74 |
| 15 | 1.27 | 0.0407 | 0.1270 | 0.2551 | 0.0002 | 1.25 |
| 16 | 1.33 | 0.0386 | 0.1233 | 0.2484 | 0.0001 | 1.29 |
| 17 | 1.44 | 0.0265 | 0.0832 | 0.1671 | 0.0002 | 1.91 |
| 18 | 1.45 | 0.0291 | 0.0904 | 0.1814 | 0.0003 | 1.76 |
| 19 | 1.46 | 0.0226 | 0.0713 | 0.1433 | 0.0002 | 2.23 |
| 20 | 1.55 | 0.0305 | 0.0970 | 0.1955 | 0.0002 | 1.64 |
| 21 | 1.57 | 0.0353 | 0.1097 | 0.2202 | 0.0002 | 1.45 |
| 22 | 1.63 | 0.0363 | 0.1139 | 0.2290 | 0.0003 | 1.39 |
| 23 | 1.67 | 0.0271 | 0.0841 | 0.1689 | 0.0002 | 1.89 |
| 24 | 1.69 | 0.0340 | 0.1076 | 0.2165 | 0.0002 | 1.48 |
| 25 | 1.79 | 0.0645 | 0.1958 | 0.3922 | 0.0005 | 0.811 |
| 26 | 1.80 | 0.0412 | 0.1284 | 0.2579 | 0.0006 | 1.23 |
| 27 | 1.90 | 0.0422 | 0.1296 | 0.2599 | 0.0004 | 1.22 |
| 28 | 1.94 | 0.0536 | 0.1638 | 0.3282 | 0.0006 | 0.969 |
| 29 | 1.95 | 0.0300 | 0.0922 | 0.1848 | 0.0004 | 1.72 |
| 30 | 1.99 | 0.0432 | 0.1334 | 0.2675 | 0.0004 | 1.19 |
| 31 | 2.03 | 0.0903 | 0.2731 | 0.5467 | 0.0004 | 0.582 |
| 32 | 2.11 | 0.0240 | 0.0775 | 0.1564 | 0.0007 | 2.03 |
| 33 | 2.12 | 0.0378 | 0.1160 | 0.2327 | 0.0004 | 1.37 |
| 34 | 2.23 | 0.0367 | 0.1124 | 0.2254 | 0.0008 | 1.41 |
| 35 | 2.29 | 0.0598 | 0.1796 | 0.3593 | 0.0004 | 0.884 |
| 36 | 2.30 | 0.0584 | 0.1784 | 0.3578 | 0.0005 | 0.889 |
| 37 | 2.41 | 0.0409 | 0.1238 | 0.2480 | 0.0005 | 1.28 |
| 38 | 2.43 | 0.0681 | 0.2071 | 0.4151 | 0.0013 | 0.764 |
| 39 | 2.46 | 0.0605 | 0.1801 | 0.3599 | 0.0018 | 0.875 |
| 40 | 2.51 | 0.0505 | 0.1745 | 0.3553 | 0.0007 | 0.909 |
| 41 | 2.52 | 0.0251 | 0.0786 | 0.1581 | 0.0010 | 2.00 |
| 42 | 2.57 | 0.0448 | 0.1403 | 0.2822 | 0.0005 | 1.13 |
| 43 | 2.63 | 0.0419 | 0.1402 | 0.2841 | 0.0005 | 1.13 |
| 44 | 2.68 | 0.0618 | 0.1861 | 0.3725 | 0.0007 | 0.852 |
| 45 | 2.70 | 0.0836 | 0.2542 | 0.5097 | 0.0016 | 0.622 |
| 46 | 2.79 | 0.0681 | 0.2032 | 0.4065 | 0.0032 | 0.771 |
| 47 | 2.89 | 0.0624 | 0.1951 | 0.3921 | 0.0012 | 0.811 |
| 48 | 2.93 | 0.0857 | 0.2519 | 0.5028 | 0.0012 | 0.629 |
| 49 | 2.98 | 0.0578 | 0.1845 | 0.3721 | 0.0015 | 0.856 |
| 50 | 3.10 | 0.0548 | 0.1827 | 0.3697 | 0.0011 | 0.866 |
| 51 | 3.13 | 0.0353 | 0.1089 | 0.2187 | 0.0011 | 1.45 |
| 52 | 3.15 | 0.0472 | 0.1507 | 0.3039 | 0.0011 | 1.05 |
| 53 | 3.26 | 0.0527 | 0.1708 | 0.3450 | 0.0009 | 0.927 |
| 54 | 3.28 | 0.0548 | 0.1699 | 0.3414 | 0.0016 | 0.928 |
| 55 | 3.29 | 0.0495 | 0.1574 | 0.3172 | 0.0029 | 0.993 |
| 56 | 3.41 | 0.0404 | 0.1276 | 0.2569 | 0.0016 | 1.23 |
| 57 | 3.51 | 0.0661 | 0.2184 | 0.4418 | 0.0012 | 0.725 |
| 58 | 3.51 | 0.0538 | 0.1784 | 0.3616 | 0.0011 | 0.887 |
| 59 | 3.56 | 0.0501 | 0.1631 | 0.3295 | 0.0017 | 0.966 |
| 60 | 3.84 | 0.0487 | 0.1507 | 0.3027 | 0.0020 | 1.04 |
| 61 | 4.20 | 0.0726 | 0.2185 | 0.4377 | 0.0023 | 0.721 |
| 62 | 4.37 | 0.0622 | 0.1867 | 0.3739 | 0.0023 | 0.842 |
| 63 | 4.38 | 0.0643 | 0.1886 | 0.3767 | 0.0037 | 0.828 |
| 64 | 4.78 | 0.0812 | 0.2469 | 0.4953 | 0.0000 | 0.645 |
| 65 | 4.99 | 0.2112 | 0.6715 | 1.3533 | 0.0000 | 0.237 |
| 66 | 5.08 | 0.2101 | 0.6443 | 1.2938 | 0.0099 | 0.243 |
| 67 | 5.92 | 0.2448 | 0.7337 | 1.4696 | 0.0081 | 0.215 |
| 68 | 5.99 | 0.0306 | 0.0896 | 0.1790 | 0.0048 | 1.69 |
| 69 | 6.05 | 0.0275 | 0.0816 | 0.1633 | 0.0033 | 1.87 |
| 70 | 6.17 | 0.0365 | 0.1123 | 0.2255 | 0.0093 | 1.31 |
| 71 | 6.18 | 0.2118 | 0.6125 | 1.2218 | 0.0120 | 0.255 |
| 72 | 6.23 | 0.0189 | 0.0547 | 0.1090 | 0.0095 | 2.48 |
| 73 | 6.92 | 0.1803 | 0.5388 | 1.0788 | 0.0649 | 0.264 |
| 74 | 6.99 | 0.1965 | 0.5753 | 1.1492 | 0.0081 | 0.273 |
| 75 | 7.35 | 0.1295 | 0.3548 | 0.7033 | 0.0159 | 0.429 |
| 76 | 7.40 | 0.0245 | 0.0671 | 0.1330 | 0.0418 | 1.46 |
| 77 | 7.47 | 0.0446 | 0.1190 | 0.2351 | 0.0280 | 1.08 |
| 78 | 7.49 | 0.0497 | 0.1365 | 0.2707 | 0.0231 | 0.997 |
| 79 | 7.53 | 0.0652 | 0.1783 | 0.3532 | 0.0032 | 0.877 |
| 80 | 7.64 | 0.1485 | 0.4066 | 0.8057 | 0.0108 | 0.381 |
| 81 | 7.92 | 0.1805 | 0.4828 | 0.9536 | 0.0000 | 0.330 |
| 82 | 8.34 | 0.1879 | 0.4764 | 0.9350 | 0.0515 | 0.301 |
| 83 | 8.38 | 0.2611 | 0.6595 | 1.2936 | 0.0208 | 0.234 |
| 84 | 8.56 | 0.1832 | 0.4701 | 0.9236 | 0.1232 | 0.268 |

Over the whole mesh at 300 K, with the branches numbered by frequency and the means weighted by heat capacity:

| Branch | Mean THz | Heat capacity (kJ/(m³ K)) | Mean speed (km/s) | Mean width (THz) | Particle conductivity (mW/(m K)) |
| --- | --- | --- | --- | --- | --- |
| 1 | 0.51 | 16.5 | 0.593 | 0.0302 | 21.8 |
| 2 | 0.57 | 16.5 | 0.620 | 0.0345 | 24.0 |
| 3 | 0.66 | 16.5 | 0.475 | 0.0377 | 17.2 |
| 4 | 0.73 | 16.6 | 0.299 | 0.0406 | 3.2 |
| 5 | 0.79 | 16.6 | 0.305 | 0.0528 | 2.1 |
| 6 | 0.85 | 16.6 | 0.264 | 0.0545 | 1.5 |
| 7 | 0.90 | 16.6 | 0.222 | 0.0599 | 0.9 |
| 8 | 0.94 | 16.6 | 0.259 | 0.0621 | 1.3 |
| 9 | 1.00 | 16.6 | 0.245 | 0.0681 | 1.1 |
| 10 | 1.06 | 16.6 | 0.225 | 0.0693 | 1.0 |
| 11 | 1.11 | 16.5 | 0.195 | 0.0721 | 0.7 |
| 12 | 1.16 | 16.5 | 0.208 | 0.0793 | 0.6 |
| 13 | 1.22 | 16.5 | 0.244 | 0.0799 | 0.9 |
| 14 | 1.27 | 16.5 | 0.239 | 0.0762 | 0.8 |
| 15 | 1.32 | 16.5 | 0.196 | 0.0849 | 0.5 |
| 16 | 1.36 | 16.5 | 0.215 | 0.0854 | 0.6 |
| 17 | 1.41 | 16.5 | 0.206 | 0.0815 | 0.6 |
| 18 | 1.45 | 16.5 | 0.208 | 0.0869 | 0.6 |
| 19 | 1.50 | 16.5 | 0.205 | 0.0891 | 0.5 |
| 20 | 1.54 | 16.5 | 0.193 | 0.0939 | 0.4 |
| 21 | 1.59 | 16.5 | 0.219 | 0.0963 | 0.6 |
| 22 | 1.64 | 16.5 | 0.198 | 0.1003 | 0.5 |
| 23 | 1.68 | 16.5 | 0.222 | 0.1108 | 0.5 |
| 24 | 1.72 | 16.5 | 0.268 | 0.1150 | 0.7 |
| 25 | 1.77 | 16.5 | 0.242 | 0.1247 | 0.6 |
| 26 | 1.81 | 16.5 | 0.182 | 0.1332 | 0.3 |
| 27 | 1.86 | 16.5 | 0.216 | 0.1345 | 0.4 |
| 28 | 1.90 | 16.5 | 0.202 | 0.1384 | 0.3 |
| 29 | 1.95 | 16.5 | 0.248 | 0.1337 | 0.5 |
| 30 | 1.99 | 16.5 | 0.236 | 0.1436 | 0.5 |
| 31 | 2.04 | 16.4 | 0.239 | 0.1415 | 0.5 |
| 32 | 2.10 | 16.4 | 0.236 | 0.1254 | 0.5 |
| 33 | 2.16 | 16.4 | 0.253 | 0.1281 | 0.6 |
| 34 | 2.20 | 16.4 | 0.258 | 0.1324 | 0.7 |
| 35 | 2.25 | 16.4 | 0.192 | 0.1481 | 0.3 |
| 36 | 2.31 | 16.4 | 0.216 | 0.1373 | 0.4 |
| 37 | 2.37 | 16.4 | 0.211 | 0.1435 | 0.3 |
| 38 | 2.43 | 16.4 | 0.182 | 0.1493 | 0.3 |
| 39 | 2.46 | 16.4 | 0.168 | 0.1679 | 0.2 |
| 40 | 2.50 | 16.4 | 0.135 | 0.1675 | 0.1 |
| 41 | 2.55 | 16.4 | 0.188 | 0.1625 | 0.3 |
| 42 | 2.60 | 16.4 | 0.171 | 0.1610 | 0.2 |
| 43 | 2.65 | 16.3 | 0.231 | 0.1686 | 0.3 |
| 44 | 2.70 | 16.3 | 0.211 | 0.1905 | 0.3 |
| 45 | 2.77 | 16.3 | 0.199 | 0.2153 | 0.2 |
| 46 | 2.81 | 16.3 | 0.170 | 0.2145 | 0.2 |
| 47 | 2.86 | 16.3 | 0.171 | 0.2115 | 0.2 |
| 48 | 2.90 | 16.3 | 0.216 | 0.1775 | 0.4 |
| 49 | 2.98 | 16.3 | 0.245 | 0.1624 | 0.4 |
| 50 | 3.03 | 16.3 | 0.246 | 0.1553 | 0.4 |
| 51 | 3.10 | 16.3 | 0.259 | 0.1618 | 0.5 |
| 52 | 3.14 | 16.2 | 0.260 | 0.1660 | 0.5 |
| 53 | 3.24 | 16.2 | 0.217 | 0.1682 | 0.3 |
| 54 | 3.30 | 16.2 | 0.171 | 0.1656 | 0.2 |
| 55 | 3.35 | 16.2 | 0.228 | 0.1623 | 0.4 |
| 56 | 3.39 | 16.2 | 0.172 | 0.1611 | 0.3 |
| 57 | 3.49 | 16.2 | 0.260 | 0.1723 | 0.5 |
| 58 | 3.57 | 16.1 | 0.169 | 0.1598 | 0.2 |
| 59 | 3.73 | 16.1 | 0.507 | 0.1611 | 2.1 |
| 60 | 3.84 | 16.1 | 0.251 | 0.1589 | 0.5 |
| 61 | 4.26 | 16.0 | 0.337 | 0.2441 | 0.5 |
| 62 | 4.34 | 15.9 | 0.313 | 0.2374 | 0.4 |
| 63 | 4.48 | 15.9 | 0.340 | 0.2066 | 0.7 |
| 64 | 4.64 | 15.8 | 0.407 | 0.2504 | 0.8 |
| 65 | 5.14 | 15.7 | 0.534 | 0.6403 | 0.5 |
| 66 | 5.29 | 15.6 | 0.863 | 0.6739 | 1.5 |
| 67 | 5.81 | 15.4 | 0.649 | 0.6526 | 0.8 |
| 68 | 5.99 | 15.4 | 0.265 | 0.2675 | 0.3 |
| 69 | 6.08 | 15.3 | 0.152 | 0.1483 | 0.1 |
| 70 | 6.13 | 15.3 | 0.144 | 0.1657 | 0.1 |
| 71 | 6.18 | 15.3 | 0.180 | 0.1614 | 0.2 |
| 72 | 6.23 | 15.3 | 0.298 | 0.3946 | 0.3 |
| 73 | 6.94 | 15.0 | 0.194 | 0.6153 | 0.1 |
| 74 | 7.10 | 14.9 | 0.513 | 0.5296 | 0.5 |
| 75 | 7.38 | 14.8 | 0.127 | 0.2030 | 0.1 |
| 76 | 7.42 | 14.8 | 0.113 | 0.1495 | 0.1 |
| 77 | 7.47 | 14.7 | 0.120 | 0.1254 | 0.1 |
| 78 | 7.50 | 14.7 | 0.081 | 0.0977 | 0.1 |
| 79 | 7.67 | 14.7 | 0.406 | 0.3348 | 0.6 |
| 80 | 7.78 | 14.6 | 0.362 | 0.4918 | 0.3 |
| 81 | 8.10 | 14.5 | 0.451 | 0.5495 | 0.4 |
| 82 | 8.28 | 14.4 | 0.351 | 0.6377 | 0.2 |
| 83 | 8.43 | 14.3 | 0.470 | 0.5515 | 0.4 |
| 84 | 8.61 | 14.2 | 0.316 | 0.6426 | 0.1 |

The heat capacity comes to 1.35 MJ/(m³ K), and the last column to 0.106 W/(m K). The mean mode moves at 0.27 km/s and has a width of 0.19 THz, against a mean spacing between branches of 8.73/84 = 0.10 THz. Weighted by the particle conductivity, the median speed is 0.89 km/s, the median lifetime 5.1 ps and the median mean free path 4.4 nm.

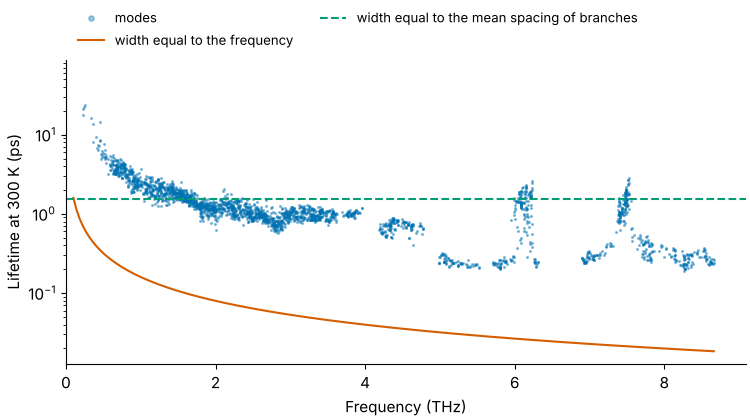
The lifetimes at 300 K of 2,500 modes of S1, picked at random from the mesh's distinct wave vectors. Modes below the dashed line overlap their neighbours, as do some above it where branches crowd. Below the solid line a mode would hardly oscillate, and none of those drawn lies there.

#### The conductivity

Conductivities are in W/(m K). x, y and z are the Cartesian axes in which the conventional cell's unit vectors are a = (1.000, 0.000, −0.001), b = (0.000, 1.000, 0.000), c = (−0.271, 0.000, 0.963).

| T (K) | xx | yy | zz | yz | xz | xy | Mean as particles | Mean between branches | Mean in total | Width ÷ frequency, capped at 100%, mean by heat capacity |
| --- | --- | --- | --- | --- | --- | --- | --- | --- | --- | --- |
| 50 | 0.690 | 0.960 | 0.556 | 0.000 | 0.106 | 0.000 | 0.668 | 0.068 | 0.736 | 0.9% |
| 100 | 0.437 | 0.557 | 0.328 | 0.000 | 0.046 | 0.000 | 0.317 | 0.123 | 0.440 | 2.0% |
| 150 | 0.368 | 0.451 | 0.271 | 0.000 | 0.033 | 0.000 | 0.211 | 0.152 | 0.363 | 3.0% |
| 200 | 0.334 | 0.402 | 0.247 | 0.000 | 0.027 | 0.000 | 0.159 | 0.169 | 0.328 | 4.0% |
| 300 | 0.299 | 0.355 | 0.228 | 0.000 | 0.023 | 0.000 | 0.106 | 0.187 | 0.294 | 6.0% |
| 400 | 0.281 | 0.331 | 0.220 | 0.000 | 0.021 | 0.000 | 0.080 | 0.197 | 0.277 | 7.9% |
| 500 | 0.270 | 0.315 | 0.217 | 0.000 | 0.021 | 0.000 | 0.064 | 0.203 | 0.267 | 9.9% |
| 600 | 0.262 | 0.304 | 0.216 | 0.000 | 0.022 | 0.000 | 0.053 | 0.207 | 0.260 | 11.9% |
| 750 | 0.253 | 0.291 | 0.216 | 0.000 | 0.023 | 0.000 | 0.043 | 0.210 | 0.253 | 14.9% |
| 900 | 0.246 | 0.280 | 0.216 | 0.000 | 0.024 | 0.000 | 0.036 | 0.212 | 0.247 | 17.9% |

At 300 K the principal values are 0.221, 0.305 and 0.355, and the terms between branches give 64% of the mean. From 300 to 600 K the mean goes as T to the power −0.17, where particles with a classical heat capacity would give −1. The value at 50 K hangs on few modes, and is the least sure.

With the heat capacity C, the mean conductivity gives the diffusivity κ/C, which sets how fast a change of temperature spreads, and the effusivity √(κC), which sets how much heat a surface takes up.

| T (K) | κ (W/(m K)) | C (MJ/(m³ K)) | Diffusivity (mm²/s) | Effusivity (W √s/(m² K)) |
| --- | --- | --- | --- | --- |
| 100 | 0.440 | 1.10 | 0.402 | 690 |
| 300 | 0.294 | 1.35 | 0.218 | 630 |
| 600 | 0.260 | 1.38 | 0.189 | 600 |

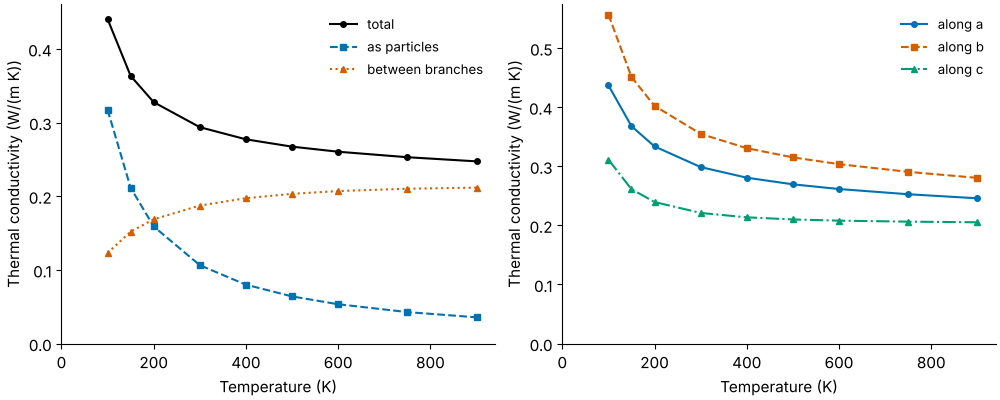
The lattice's thermal conductivity of S1, from the first run (on a mesh, with Lorentzian lines), as the mean over directions with its two parts (left), and in total along the conventional cell's axes (right).

#### Which phonons carry it

| Frequency (THz) | Particle conductivity at 300 K (mW/(m K)) |
| --- | --- |
| 0.00 to 0.44 | 35.6 |
| 0.44 to 0.87 | 34.4 |
| 0.87 to 1.31 | 7.3 |
| 1.31 to 1.74 | 5.4 |
| 1.74 to 2.18 | 4.1 |
| 2.18 to 2.62 | 2.6 |
| 2.62 to 3.05 | 2.3 |
| 3.05 to 3.49 | 2.5 |
| 3.49 to 3.93 | 2.8 |
| 3.93 to 4.36 | 1.0 |
| 4.36 to 4.80 | 1.5 |
| 4.80 to 5.23 | 0.8 |
| 5.23 to 5.67 | 1.2 |
| 5.67 to 6.11 | 1.2 |
| 6.11 to 6.54 | 0.6 |
| 6.54 to 6.98 | 0.1 |
| 6.98 to 7.42 | 0.7 |
| 7.42 to 7.85 | 1.1 |
| 7.85 to 8.29 | 0.5 |
| 8.29 to 8.72 | 0.6 |

| Mean free path up to (nm) | Share of the particle conductivity |
| --- | --- |
| 0.12 | 0.9% |
| 0.24 | 6.3% |
| 0.48 | 19.5% |
| 0.96 | 31.2% |
| 1.9 | 40.8% |
| 3.9 | 48.6% |
| 7.7 | 61.6% |
| 15 | 74.9% |
| 31 | 96.4% |

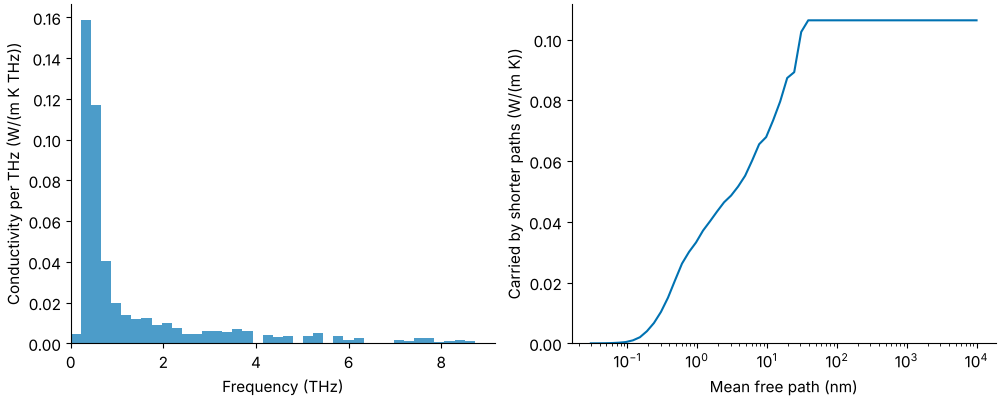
Which phonons of S1 carry the particle part of the conductivity at 300 K, by frequency (left) and accumulated over mean free path (right). Half of it comes from under 0.5 THz, and half from paths shorter than 4.4 nm.

Walls a distance L apart add a rate of about v/L to each mode. This is the mean conductivity with them, taking the terms between branches as unchanged, beside that of an isotopically pure crystal.

| T (K) | Large crystal | L = 10 nm | L = 30 nm | L = 100 nm | L = 1,000 nm | No isotopes |
| --- | --- | --- | --- | --- | --- | --- |
| 100 | 0.440 | 0.268 | 0.323 | 0.378 | 0.431 | 0.443 |
| 300 | 0.294 | 0.258 | 0.274 | 0.286 | 0.293 | 0.294 |
| 600 | 0.260 | 0.248 | 0.254 | 0.258 | 0.260 | 0.261 |

#### Convergence

At 300 K, as means over directions in W/(m K):

| Run | Wave vectors | Range of the constants (Å) | As particles | Between branches | Total |
| --- | --- | --- | --- | --- | --- |
| Main | 192 | 6.90 | 0.106 | 0.187 | 0.294 |
| Coarser mesh | 90 | 6.90 | 0.102 | 0.184 | 0.286 |
| Coarser mesh and shorter range | 90 | 5.66 | 0.105 | 0.184 | 0.289 |

The runs' differences give an error bar on the mean at 300 K. Where the finer mesh gives more, what a mesh misses is taken to go as its spacing.

| Source | Arithmetic | Change (W/(m K)) |
| --- | --- | --- |
| Mesh, carried on to an endless one | (0.294 − 0.286)/(∛(192/90) − 1) | 0.028 |
| Range of the constants | 0.289 − 0.286 | 0.003 |

The root of the sum of their squares is 0.028 W/(m K).

A finite mesh misses the longest sound waves, and relaxation times treat collisions that keep the crystal momentum as if they resisted the flow. Both tend to make the value too low, and leaving out four-phonon scattering and defects makes it too high.

### The polymorph's values

At 300 K the mean is 0.29 ± 0.03 W/(m K). That bar is the mean's alone, and covers the mesh and the range of the third-order constants, but those constants weren't tested against DFT for S1. It doesn't cover the harmonic supercell's size, four-phonon scattering, the shift of frequencies with temperature or defects, which may matter more.

At 300 K S1 conducts 0.299, 0.355 and 0.221 W/(m K) along its conventional axes a, b and c. Half of its particle part comes from mean free paths under 4.4 nm, and grains of 30 nm would bring the mean down to 0.274 W/(m K).

A screw axis or glide plane pairs bands on the zone's faces. Where the mesh has points there, their heat can be counted as coherence, so that share may be too high and the particle part too low. The total is hardly affected, but the figures for grains and free paths rest on the particle part. In S1 48% of the rms force at 600 K isn't harmonic, so its values at that temperature and above are rough. For Rb in S1 42% of the rms force isn't harmonic at 300 K, so that element's motion is rough from there. No separate long-range electric term is added to the phonons, so the splitting of longitudinal from transverse optical modes is missing at Γ and rough near it. The values are for a perfect crystal, and assume that the phase survives at each temperature.



## Powder patterns and thermal motion of polymorph S1

DFT here is VASP in r²SCAN+rVV10.

The phonons here are calculated in the learned interatomic potential that was used for the structure search.

A powder pattern is how a laboratory would recognise the phase. The lines' places follow from the cell by Bragg's law, λ = 2d sin θ, and their strengths from the structure factor F = Σ f·exp(−2π² g·U·g)·exp(2πi g·r), summed over the atoms. Here g is the reciprocal vector of length 1/d, r an atom's place, U its tensor of mean square displacements, and f its scattering strength. For X-rays f starts at the atomic number and falls with sin θ/λ, and for neutrons it's a fixed length, which doesn't grow with the atomic number. Both come from standard tables for neutral, natural atoms. The wavelength is set to λ = 1.5406 Å (copper Kα₁) throughout.

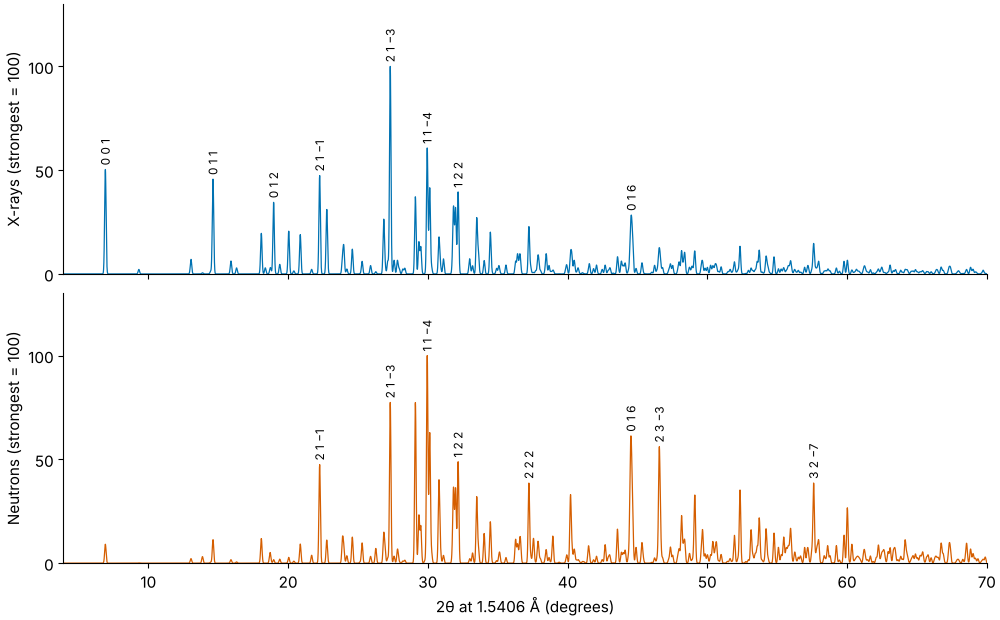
The calculated powder pattern of S1, for X-rays (top) and neutrons (bottom). Lines are given a full width of 0.12°, and some strong peaks are labelled, in the conventional cell of S1, by the reflection that adds the most at their top.

### Polymorph S1

DFT's static cell, in P2_1, has a = 9.758, b = 6.804 and c = 13.109 Å, with α = 90.0°, β = 105.7° and γ = 90.0°. The thermal strain comes from the learned potential's phonons in twelve strained cells. To first order it is the elastic compliance times Σ E·γ/V, where E is a mode's energy with its zero-point part, γ its Grüneisen tensor and V the volume. At 300 K that gives 0.99%, 1.03% and 1.15% along a, b and c. The cell then has a = 9.855, b = 6.874 and c = 13.260 Å, with α = 90.0°, β = 105.8° and γ = 90.0°, which is 3.1% larger in volume. The fractional coordinates are left as DFT's.

#### Thermal motion

An atom of mass m has U = Σ E·e·e*/(m·ω²), averaged over the mesh's wave vectors and summed over the branches, where E is a mode's energy with its zero-point part and e the atom's part of its eigenvector. These come from the learned potential's harmonic phonons, on a mesh of 12×8×6. A finite mesh misses a little of the longest waves' motion. At 300 K the distinct sites have the following, in Å², with B = 8π²U for the mean.

| Element and Wyckoff letter | x | y | z | Least U | Middle | Greatest | Mean U | B |
| --- | --- | --- | --- | --- | --- | --- | --- | --- |
| Mg a | 0.6909 | 0.7786 | 0.0445 | 0.0167 | 0.0213 | 0.0223 | 0.0201 | 1.59 |
| Mg a | 0.8058 | 0.2978 | 0.9484 | 0.0165 | 0.0204 | 0.0217 | 0.0196 | 1.54 |
| Br a | 0.7254 | 0.9557 | 0.2298 | 0.0189 | 0.0254 | 0.0381 | 0.0275 | 2.17 |
| Br a | 0.8146 | 0.1744 | 0.7537 | 0.0192 | 0.0295 | 0.0478 | 0.0322 | 2.54 |
| Br a | 0.6192 | 0.9083 | 0.4907 | 0.0279 | 0.0362 | 0.0478 | 0.0373 | 2.95 |
| Br a | 0.0862 | 0.9184 | 0.5308 | 0.0232 | 0.0304 | 0.0658 | 0.0398 | 3.14 |
| Br a | 0.4388 | 0.6053 | 0.0595 | 0.0143 | 0.0170 | 0.0321 | 0.0211 | 1.67 |
| Br a | 0.0666 | 0.4682 | 0.9633 | 0.0139 | 0.0163 | 0.0297 | 0.0200 | 1.58 |
| Br a | 0.6779 | 0.6175 | 0.8605 | 0.0163 | 0.0197 | 0.0307 | 0.0222 | 1.75 |
| Br a | 0.8144 | 0.4544 | 0.1312 | 0.0160 | 0.0191 | 0.0294 | 0.0215 | 1.70 |
| Rb a | 0.5718 | 0.3470 | 0.3243 | 0.0265 | 0.0367 | 0.0601 | 0.0411 | 3.25 |
| Rb a | 0.9207 | 0.6743 | 0.6992 | 0.0316 | 0.0342 | 0.0435 | 0.0364 | 2.88 |
| Au a | 0.1688 | 0.1993 | 0.6438 | 0.0239 | 0.0284 | 0.0382 | 0.0302 | 2.38 |
| Au a | 0.4029 | 0.7991 | 0.3667 | 0.0250 | 0.0275 | 0.0389 | 0.0304 | 2.40 |

| T (K) | Mean U of Mg | Mean U of Br | Mean U of Rb | Mean U of Au |
| --- | --- | --- | --- | --- |
| 0 | 0.0041 | 0.0029 | 0.0037 | 0.0021 |
| 100 | 0.0079 | 0.0097 | 0.0133 | 0.0103 |
| 200 | 0.0137 | 0.0186 | 0.0260 | 0.0203 |
| 300 | 0.0198 | 0.0277 | 0.0388 | 0.0303 |
| 400 | 0.0261 | 0.0368 | 0.0516 | 0.0404 |
| 600 | 0.0389 | 0.0551 | 0.0773 | 0.0605 |
| 900 | 0.0580 | 0.0826 | 0.1159 | 0.0907 |

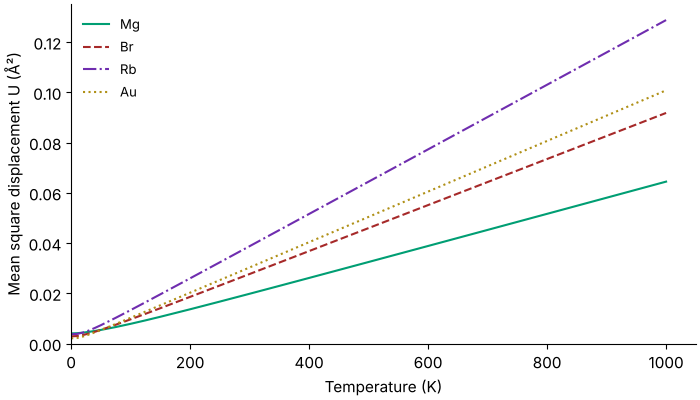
The harmonic mean square displacement along one direction in S1, averaged over directions and over each element's atoms. What remains at 0 K is zero-point motion.

#### The strongest X-ray line, worked through

For 2 1 −3, d = 3.2630 Å, so 2θ = 27.31° and sin θ/λ = 0.1532 per Å. Each element's sum is over its atoms in the calculated cell of 28, and holds their phases and thermal factors.

| Element | f (electrons) | Sum, real part | Imaginary part |
| --- | --- | --- | --- |
| Mg | 9.43 | −3.724 | −0.910 |
| Br | 29.94 | 6.518 | 4.372 |
| Rb | 31.52 | 2.981 | 0.081 |
| Au | 71.13 | 2.716 | 0.228 |

Adding f times each sum gives |F| = 468.9 electrons. The line's strength is |F|² times the number of equivalent reflections, 4, times the Lorentz and polarisation factor (1 + cos²2θ)/(sin²θ·cos θ) = 33.0. Neutrons have the same form without the factor 1 + cos²2θ.

#### Lines

From 2θ = 3.1° to 70°, 308 distinct reflections reach 1% of the strongest for X-rays or for neutrons. These are the 150 strongest. Reflections that overlap are listed apart.

| h k l | d (Å) | 2θ (°) | Equivalents | X-ray F (electrons) | X-ray strength (strongest = 100) | Neutron F (fm) | Neutron strength (strongest = 100) |
| --- | --- | --- | --- | --- | --- | --- | --- |
| 0 0 1 | 12.7584 | 6.92 | 2 | 115.8 | 50.4 | 9.0 | 9.1 |
| 1 0 1 | 6.7779 | 13.05 | 2 | 82.0 | 7.0 | 8.3 | 2.2 |
| 0 1 1 | 6.0515 | 14.63 | 4 | 166.0 | 45.7 | 14.9 | 11.3 |
| 1 1 0 | 5.5655 | 15.91 | 4 | 66.8 | 6.2 | 6.2 | 1.7 |
| 2 0 −1 | 4.9015 | 18.08 | 2 | 190.8 | 19.6 | 26.5 | 11.9 |
| 2 0 0 | 4.7413 | 18.70 | 2 | 43.6 | 1.0 | 15.7 | 3.9 |
| 0 1 2 | 4.6759 | 18.96 | 4 | 188.2 | 34.5 | 7.4 | 1.7 |
| 1 1 −2 | 4.5714 | 19.40 | 4 | 70.5 | 4.6 | 8.1 | 1.9 |
| 2 0 −2 | 4.4260 | 20.05 | 2 | 217.7 | 20.6 | 14.2 | 2.8 |
| 0 0 3 | 4.2528 | 20.87 | 2 | 217.8 | 19.0 | 26.9 | 9.2 |
| 2 0 1 | 4.0950 | 21.68 | 2 | 77.3 | 2.2 | 18.0 | 3.8 |
| 2 1 −1 | 3.9909 | 22.26 | 4 | 260.6 | 47.5 | 46.0 | 47.6 |
| 2 1 0 | 3.9029 | 22.77 | 4 | 209.8 | 29.4 | 22.3 | 10.7 |
| 2 1 −2 | 3.7213 | 23.89 | 4 | 107.5 | 7.0 | 24.1 | 11.4 |
| 2 0 −3 | 3.7073 | 23.98 | 2 | 204.6 | 12.5 | 26.8 | 7.0 |
| 1 1 −3 | 3.6744 | 24.20 | 4 | 63.6 | 2.4 | 13.7 | 3.6 |
| 0 1 3 | 3.6166 | 24.60 | 4 | 145.0 | 11.9 | 26.0 | 12.6 |
| 2 1 1 | 3.5181 | 25.30 | 4 | 106.5 | 6.1 | 23.6 | 9.7 |
| 0 2 0 | 3.4370 | 25.90 | 2 | 125.9 | 4.0 | 19.7 | 3.3 |
| 2 0 2 | 3.3890 | 26.28 | 2 | 66.0 | 1.1 | 29.5 | 7.1 |
| 0 2 1 | 3.3187 | 26.84 | 4 | 233.0 | 25.6 | 29.5 | 13.6 |
| 1 0 −4 | 3.3076 | 26.93 | 2 | 127.6 | 3.8 | 27.3 | 5.8 |
| 3 0 −1 | 3.2840 | 27.13 | 2 | 162.8 | 6.1 | 17.9 | 2.5 |
| 2 1 −3 | 3.2630 | 27.31 | 4 | 468.9 | 100.0 | 71.5 | 77.5 |
| 1 2 0 | 3.2313 | 27.58 | 4 | 121.5 | 6.6 | 15.0 | 3.4 |
| 1 2 −1 | 3.2040 | 27.82 | 4 | 121.2 | 6.4 | 18.5 | 5.0 |
| 1 2 1 | 3.0654 | 29.11 | 4 | 305.6 | 37.1 | 75.2 | 76.0 |
| 2 1 2 | 3.0396 | 29.36 | 4 | 197.7 | 15.2 | 41.6 | 22.9 |
| 0 2 2 | 3.0258 | 29.50 | 4 | 182.1 | 12.8 | 36.5 | 17.5 |
| 1 1 −4 | 2.9805 | 29.96 | 4 | 402.9 | 60.6 | 88.6 | 100.0 |
| 3 1 −1 | 2.9632 | 30.14 | 4 | 334.7 | 41.3 | 70.5 | 62.6 |
| 3 0 −3 | 2.9507 | 30.27 | 2 | 128.8 | 3.0 | 27.9 | 4.9 |
| 3 1 −2 | 2.9011 | 30.80 | 4 | 220.7 | 17.1 | 56.7 | 38.9 |
| 0 1 4 | 2.8933 | 30.88 | 4 | 82.3 | 2.4 | 20.1 | 4.9 |
| 3 1 0 | 2.8718 | 31.12 | 4 | 145.1 | 7.2 | 17.8 | 3.7 |
| 2 2 −1 | 2.8141 | 31.77 | 4 | 117.8 | 4.6 | 21.0 | 5.0 |
| 2 0 3 | 2.8084 | 31.84 | 2 | 427.0 | 29.9 | 77.1 | 33.7 |
| 2 1 −4 | 2.7959 | 31.98 | 4 | 307.2 | 30.6 | 56.0 | 35.3 |
| 1 2 2 | 2.7804 | 32.17 | 4 | 343.5 | 37.8 | 65.5 | 47.7 |
| 2 2 −2 | 2.7146 | 32.97 | 4 | 113.4 | 3.9 | 6.2 | 0.4 |
| 3 1 −3 | 2.7114 | 33.01 | 4 | 114.7 | 4.0 | 13.2 | 1.9 |
| 1 2 −3 | 2.6962 | 33.20 | 4 | 114.8 | 3.9 | 21.6 | 4.9 |
| 0 2 3 | 2.6731 | 33.50 | 4 | 299.9 | 26.4 | 55.3 | 31.6 |
| 3 1 1 | 2.6640 | 33.61 | 4 | 189.8 | 10.5 | 26.4 | 7.2 |
| 2 2 1 | 2.6326 | 34.03 | 4 | 103.9 | 3.1 | 33.7 | 11.4 |
| 2 1 3 | 2.5998 | 34.47 | 4 | 266.6 | 19.6 | 44.9 | 19.8 |
| 2 0 −5 | 2.5562 | 35.08 | 2 | 164.5 | 3.6 | 20.1 | 1.9 |
| 0 0 5 | 2.5517 | 35.14 | 2 | 82.7 | 0.9 | 30.4 | 4.4 |
| 2 2 −3 | 2.5205 | 35.59 | 4 | 129.2 | 4.3 | 17.1 | 2.7 |
| 1 1 −5 | 2.4742 | 36.28 | 4 | 155.7 | 6.0 | 35.6 | 11.3 |
| 1 2 3 | 2.4650 | 36.42 | 4 | 195.0 | 9.3 | 31.6 | 8.8 |
| 4 0 −1 | 2.4539 | 36.59 | 2 | 243.2 | 7.2 | 41.5 | 7.6 |
| 4 0 −2 | 2.4508 | 36.64 | 2 | 130.1 | 2.0 | 36.8 | 5.9 |
| 2 2 2 | 2.4132 | 37.23 | 4 | 311.9 | 22.7 | 67.2 | 38.5 |
| 0 1 5 | 2.3922 | 37.57 | 4 | 45.7 | 0.5 | 35.2 | 10.3 |
| 3 2 −1 | 2.3744 | 37.86 | 4 | 154.7 | 5.4 | 29.9 | 7.4 |
| 4 0 0 | 2.3706 | 37.92 | 2 | 226.1 | 5.7 | 35.6 | 5.2 |
| 0 2 4 | 2.3380 | 38.47 | 4 | 206.1 | 9.2 | 27.4 | 6.0 |
| 3 2 0 | 2.3266 | 38.67 | 4 | 137.7 | 4.1 | 18.5 | 2.7 |
| 4 1 −1 | 2.3110 | 38.94 | 4 | 66.1 | 0.9 | 40.3 | 12.8 |
| 0 3 1 | 2.2552 | 39.94 | 4 | 137.3 | 3.8 | 22.6 | 3.8 |
| 4 1 0 | 2.2411 | 40.21 | 4 | 203.4 | 8.1 | 65.2 | 31.5 |
| 2 1 4 | 2.2363 | 40.30 | 4 | 195.9 | 7.5 | 24.6 | 4.5 |
| 1 3 0 | 2.2272 | 40.47 | 4 | 175.0 | 5.9 | 27.4 | 5.5 |
| 2 2 3 | 2.1747 | 41.49 | 4 | 28.2 | 0.1 | 31.6 | 7.0 |
| 4 1 1 | 2.1164 | 42.69 | 4 | 157.4 | 4.3 | 36.6 | 8.9 |
| 2 3 −1 | 2.0757 | 43.57 | 4 | 214.0 | 7.5 | 49.9 | 16.0 |
| 2 3 0 | 2.0630 | 43.85 | 4 | 192.9 | 6.0 | 27.4 | 4.8 |
| 3 2 2 | 2.0570 | 43.98 | 4 | 155.7 | 3.9 | 27.3 | 4.7 |
| 2 2 −5 | 2.0511 | 44.12 | 4 | 176.9 | 5.0 | 31.0 | 6.0 |
| 4 0 −5 | 2.0350 | 44.48 | 2 | 295.0 | 6.8 | 77.1 | 18.4 |
| 2 3 −2 | 2.0348 | 44.49 | 4 | 224.4 | 7.9 | 60.2 | 22.5 |
| 0 1 6 | 2.0314 | 44.57 | 4 | 366.3 | 20.9 | 82.0 | 41.5 |
| 2 0 5 | 2.0282 | 44.64 | 2 | 257.9 | 5.2 | 50.6 | 7.9 |
| 1 3 −3 | 2.0270 | 44.67 | 4 | 247.5 | 9.5 | 42.6 | 11.1 |
| 0 3 3 | 2.0172 | 44.90 | 4 | 131.4 | 2.7 | 35.3 | 7.6 |
| 2 3 1 | 1.9996 | 45.32 | 4 | 178.3 | 4.8 | 38.7 | 9.0 |
| 4 1 2 | 1.9623 | 46.23 | 4 | 170.2 | 4.2 | 20.8 | 2.5 |
| 2 3 −3 | 1.9491 | 46.56 | 4 | 221.7 | 6.9 | 84.6 | 41.0 |
| 2 2 4 | 1.9483 | 46.58 | 4 | 113.6 | 1.8 | 39.4 | 8.9 |
| 4 2 −3 | 1.9468 | 46.62 | 4 | 125.2 | 2.2 | 26.8 | 4.1 |
| 2 1 5 | 1.9453 | 46.65 | 4 | 166.4 | 3.9 | 42.5 | 10.3 |
| 1 2 5 | 1.9179 | 47.36 | 4 | 185.5 | 4.7 | 37.0 | 7.6 |
| 3 1 4 | 1.9119 | 47.52 | 4 | 174.0 | 4.1 | 26.1 | 3.8 |
| 5 1 −2 | 1.8941 | 47.99 | 4 | 191.2 | 4.8 | 33.5 | 6.1 |
| 1 1 6 | 1.8883 | 48.15 | 4 | 193.5 | 4.9 | 49.0 | 13.0 |
| 3 2 3 | 1.8879 | 48.16 | 4 | 215.0 | 6.0 | 41.9 | 9.5 |
| 1 3 −4 | 1.8835 | 48.28 | 4 | 169.1 | 3.7 | 35.0 | 6.6 |
| 5 1 −1 | 1.8804 | 48.37 | 4 | 218.5 | 6.2 | 34.1 | 6.3 |
| 3 3 −1 | 1.8791 | 48.40 | 4 | 178.7 | 4.1 | 29.1 | 4.5 |
| 4 2 1 | 1.8675 | 48.72 | 4 | 136.7 | 2.4 | 26.5 | 3.7 |
| 3 3 0 | 1.8552 | 49.07 | 4 | 159.7 | 3.2 | 32.2 | 5.4 |
| 4 0 −6 | 1.8536 | 49.11 | 2 | 368.9 | 8.5 | 104.6 | 28.6 |
| 2 2 −6 | 1.8372 | 49.58 | 4 | 184.9 | 4.2 | 32.5 | 5.4 |
| 2 3 −4 | 1.8342 | 49.66 | 4 | 204.0 | 5.1 | 53.5 | 14.7 |
| 5 1 0 | 1.8282 | 49.84 | 4 | 150.7 | 2.8 | 29.6 | 4.5 |
| 0 0 7 | 1.8226 | 50.00 | 2 | 229.3 | 3.2 | 38.6 | 3.8 |
| 2 1 −7 | 1.8148 | 50.23 | 4 | 187.3 | 4.2 | 28.1 | 4.0 |
| 3 3 −3 | 1.8097 | 50.38 | 4 | 156.3 | 2.9 | 40.5 | 8.2 |
| 5 1 −4 | 1.8035 | 50.57 | 4 | 175.4 | 3.6 | 31.5 | 4.9 |
| 4 1 3 | 1.8006 | 50.66 | 4 | 168.3 | 3.3 | 42.3 | 8.9 |
| 4 1 −6 | 1.7897 | 50.99 | 4 | 172.8 | 3.4 | 29.2 | 4.2 |
| 4 2 2 | 1.7590 | 51.94 | 4 | 225.3 | 5.6 | 52.7 | 13.3 |
| 3 1 −7 | 1.7468 | 52.33 | 4 | 156.0 | 2.6 | 32.9 | 5.1 |
| 2 2 5 | 1.7467 | 52.33 | 4 | 187.4 | 3.8 | 38.0 | 6.8 |
| 5 1 1 | 1.7465 | 52.34 | 4 | 252.7 | 6.9 | 70.6 | 23.5 |
| 3 2 4 | 1.7224 | 53.13 | 4 | 163.6 | 2.8 | 59.0 | 16.0 |
| 0 4 0 | 1.7185 | 53.26 | 2 | 170.8 | 1.5 | 39.7 | 3.6 |
| 3 3 2 | 1.7096 | 53.56 | 4 | 169.1 | 2.9 | 32.5 | 4.8 |
| 1 0 7 | 1.7058 | 53.69 | 2 | 176.1 | 1.6 | 41.6 | 3.9 |
| 1 2 6 | 1.7051 | 53.71 | 4 | 212.5 | 4.6 | 44.8 | 9.0 |
| 0 3 5 | 1.7048 | 53.72 | 4 | 229.0 | 5.4 | 40.0 | 7.2 |
| 1 4 0 | 1.6909 | 54.20 | 4 | 272.4 | 7.4 | 59.2 | 15.6 |
| 4 3 −1 | 1.6747 | 54.77 | 4 | 278.9 | 7.6 | 53.1 | 12.3 |
| 1 4 1 | 1.6658 | 55.09 | 4 | 160.7 | 2.5 | 42.0 | 7.6 |
| 1 1 7 | 1.6556 | 55.46 | 4 | 149.9 | 2.1 | 48.3 | 10.0 |
| 2 2 −7 | 1.6504 | 55.64 | 4 | 119.7 | 1.4 | 39.8 | 6.7 |
| 4 3 −3 | 1.6447 | 55.85 | 4 | 142.8 | 1.9 | 32.3 | 4.4 |
| 5 2 −4 | 1.6419 | 55.96 | 4 | 221.6 | 4.6 | 57.6 | 14.0 |
| 6 0 −3 | 1.6338 | 56.26 | 2 | 178.3 | 1.5 | 46.5 | 4.5 |
| 1 4 2 | 1.6152 | 56.97 | 4 | 146.0 | 1.9 | 37.0 | 5.6 |
| 3 3 3 | 1.6088 | 57.22 | 4 | 167.5 | 2.5 | 30.5 | 3.8 |
| 2 4 −2 | 1.6020 | 57.48 | 4 | 128.2 | 1.4 | 30.1 | 3.7 |
| 3 2 −7 | 1.5988 | 57.61 | 4 | 369.7 | 11.9 | 92.5 | 34.6 |
| 0 4 3 | 1.5933 | 57.82 | 4 | 109.1 | 1.0 | 34.2 | 4.7 |
| 4 3 −4 | 1.5918 | 57.88 | 4 | 147.6 | 1.9 | 32.4 | 4.2 |
| 1 3 −6 | 1.5896 | 57.97 | 4 | 243.3 | 5.1 | 46.1 | 8.5 |
| 5 2 −5 | 1.5739 | 58.61 | 4 | 120.3 | 1.2 | 44.2 | 7.7 |
| 3 2 5 | 1.5697 | 58.78 | 4 | 129.9 | 1.4 | 30.0 | 3.5 |
| 0 3 6 | 1.5586 | 59.24 | 4 | 115.9 | 1.1 | 32.6 | 4.1 |
| 1 4 3 | 1.5457 | 59.78 | 4 | 275.3 | 6.1 | 57.3 | 12.5 |
| 4 0 5 | 1.5401 | 60.02 | 2 | 335.5 | 4.5 | 111.5 | 23.6 |
| 2 4 2 | 1.5327 | 60.34 | 4 | 154.1 | 1.9 | 49.0 | 9.0 |
| 2 2 −8 | 1.4903 | 62.25 | 4 | 164.9 | 2.0 | 47.1 | 8.0 |
| 3 4 −3 | 1.4850 | 62.49 | 4 | 185.8 | 2.5 | 32.7 | 3.8 |
| 6 1 1 | 1.4830 | 62.59 | 4 | 76.1 | 0.4 | 33.5 | 4.0 |
| 6 2 −3 | 1.4756 | 62.94 | 4 | 93.0 | 0.6 | 37.3 | 4.9 |
| 2 0 −9 | 1.4727 | 63.07 | 2 | 313.3 | 3.5 | 55.4 | 5.4 |
| 6 2 −1 | 1.4678 | 63.31 | 4 | 147.1 | 1.5 | 38.7 | 5.2 |
| 2 4 3 | 1.4658 | 63.40 | 4 | 55.6 | 0.2 | 39.1 | 5.3 |
| 6 2 −4 | 1.4506 | 64.15 | 4 | 171.9 | 2.0 | 55.1 | 10.4 |
| 6 2 0 | 1.4359 | 64.89 | 4 | 157.3 | 1.7 | 33.4 | 3.8 |
| 0 4 5 | 1.4254 | 65.42 | 4 | 121.4 | 1.0 | 33.1 | 3.7 |
| 5 3 −5 | 1.4009 | 66.71 | 4 | 148.5 | 1.4 | 35.0 | 4.0 |
| 2 3 6 | 1.4001 | 66.76 | 4 | 136.3 | 1.2 | 35.7 | 4.1 |
| 4 4 −3 | 1.3897 | 67.33 | 4 | 144.4 | 1.3 | 38.5 | 4.8 |
| 0 1 9 | 1.3884 | 67.40 | 4 | 196.8 | 2.4 | 38.7 | 4.8 |
| 3 4 3 | 1.3678 | 68.55 | 4 | 93.4 | 0.5 | 38.4 | 4.6 |
| 4 1 −9 | 1.3677 | 68.56 | 4 | 148.9 | 1.3 | 34.8 | 3.8 |
| 7 0 −5 | 1.3597 | 69.02 | 2 | 233.6 | 1.6 | 48.4 | 3.6 |

### Limits

As a test, six supercells were drawn from the harmonic phonons' own distribution of displacements, with zero-point motion. This is the rms force that the harmonic constants miss in them, as a share of the whole, at the first of 100, 300 and 600 K where it passes 40%. A large share need not shift an element's mean frequency much.

| T (K) | All atoms of S1 | Mg | Br | Rb | Au |
| --- | --- | --- | --- | --- | --- |
| 300 | 33% | 38% | 33% | 42% | 26% |
| 600 | 48% | 48% | 47% | 62% | 41% |

Texture, absorption, anomalous scattering and diffuse scattering are left out. In S1 48% of the rms force at 600 K isn't harmonic, so its values at that temperature and above are rough. For Rb in S1 42% of the rms force isn't harmonic at 300 K, so that element's motion is rough from there. No separate long-range electric term is added to the phonons, so the splitting of longitudinal from transverse optical modes is missing at Γ and rough near it.

## Local structure and the atoms' vibrations of polymorph S1

The phonons here are calculated in the learned interatomic potential that was used for the structure search.

Total scattering and X-ray absorption fine structure see distances between atoms, blurred by vibration. Neighbours tend to move together, so the blur is less than their separate motions would give. For two atoms joined by the unit vector d, the mean square relative displacement is σ² = d·U₁·d + d·U₂·d − 2⟨(d·u₁)(d·u₂)⟩, where U is an atom's own mean square displacement and the last term is summed over all the phonons with their phases.

### Polymorph S1

The phonons are the learned potential's, from a supercell of 196 atoms and a mesh of 12×8×6 wave vectors. Distances are those of its static structure, with no thermal expansion.

#### Near contacts

Each row is a set of contacts that symmetry makes equal, in the first shell of its two elements. Two elements are listed if their shortest distance is within 1.25 times the larger of their nearest-neighbour distances. A shell ends at the widest gap in their distances that begins within 1.35 times the shortest. σ² is in Å². The last column is the share of the two atoms' separate motion at 300 K that their moving together removes.

| Pair | Length (Å) | In the primitive cell | σ² at 20 K | σ² at 100 K | σ² at 200 K | σ² at 300 K | σ² at 450 K | σ² at 600 K | Correlation |
| --- | --- | --- | --- | --- | --- | --- | --- | --- | --- |
| Mg–Br | 2.589 | 2 | 0.0038 | 0.0044 | 0.0062 | 0.0084 | 0.0120 | 0.0157 | 78% |
| Mg–Br | 2.609 | 2 | 0.0039 | 0.0045 | 0.0065 | 0.0089 | 0.0127 | 0.0167 | 74% |
| Mg–Br | 2.611 | 2 | 0.0041 | 0.0047 | 0.0067 | 0.0092 | 0.0132 | 0.0173 | 73% |
| Mg–Br | 2.612 | 2 | 0.0040 | 0.0047 | 0.0067 | 0.0092 | 0.0133 | 0.0174 | 77% |
| Mg–Br | 2.645 | 2 | 0.0041 | 0.0049 | 0.0072 | 0.0100 | 0.0144 | 0.0189 | 75% |
| Mg–Br | 2.661 | 2 | 0.0043 | 0.0053 | 0.0080 | 0.0112 | 0.0163 | 0.0214 | 65% |
| Mg–Br | 2.694 | 2 | 0.0045 | 0.0058 | 0.0089 | 0.0125 | 0.0181 | 0.0239 | 70% |
| Mg–Br | 2.695 | 2 | 0.0050 | 0.0062 | 0.0096 | 0.0135 | 0.0196 | 0.0259 | 64% |
| Mg–Br | 2.713 | 2 | 0.0052 | 0.0066 | 0.0104 | 0.0147 | 0.0215 | 0.0284 | 61% |
| Mg–Br | 2.722 | 2 | 0.0049 | 0.0065 | 0.0104 | 0.0147 | 0.0214 | 0.0283 | 58% |
| Mg–Br | 2.750 | 2 | 0.0055 | 0.0073 | 0.0119 | 0.0169 | 0.0248 | 0.0328 | 52% |
| Mg–Br | 2.770 | 2 | 0.0058 | 0.0081 | 0.0133 | 0.0191 | 0.0281 | 0.0372 | 49% |
| Rb–Br | 3.299 | 2 | 0.0038 | 0.0067 | 0.0121 | 0.0178 | 0.0264 | 0.0351 | 61% |
| Rb–Br | 3.365 | 2 | 0.0043 | 0.0079 | 0.0145 | 0.0213 | 0.0317 | 0.0421 | 71% |
| Rb–Br | 3.405 | 2 | 0.0045 | 0.0090 | 0.0166 | 0.0245 | 0.0365 | 0.0485 | 55% |
| Rb–Br | 3.437 | 2 | 0.0051 | 0.0105 | 0.0195 | 0.0289 | 0.0430 | 0.0572 | 63% |
| Rb–Br | 3.451 | 2 | 0.0051 | 0.0103 | 0.0193 | 0.0285 | 0.0425 | 0.0565 | 56% |
| Rb–Br | 3.461 | 2 | 0.0049 | 0.0101 | 0.0187 | 0.0277 | 0.0412 | 0.0548 | 44% |
| Rb–Br | 3.481 | 2 | 0.0056 | 0.0120 | 0.0227 | 0.0336 | 0.0501 | 0.0667 | 57% |
| Rb–Br | 3.603 | 2 | 0.0077 | 0.0210 | 0.0405 | 0.0603 | 0.0902 | 0.1202 | 42% |
| Rb–Br | 3.606 | 2 | 0.0060 | 0.0138 | 0.0261 | 0.0388 | 0.0579 | 0.0771 | 38% |
| Rb–Br | 3.609 | 2 | 0.0067 | 0.0163 | 0.0311 | 0.0463 | 0.0692 | 0.0921 | 40% |
| Rb–Br | 3.647 | 2 | 0.0066 | 0.0163 | 0.0312 | 0.0464 | 0.0693 | 0.0923 | 30% |
| Rb–Br | 3.664 | 2 | 0.0063 | 0.0158 | 0.0302 | 0.0448 | 0.0670 | 0.0892 | 32% |
| Rb–Br | 3.709 | 2 | 0.0074 | 0.0194 | 0.0373 | 0.0555 | 0.0830 | 0.1106 | 30% |
| Rb–Br | 3.768 | 2 | 0.0077 | 0.0223 | 0.0433 | 0.0645 | 0.0965 | 0.1286 | 19% |
| Rb–Br | 3.838 | 2 | 0.0086 | 0.0253 | 0.0491 | 0.0733 | 0.1097 | 0.1461 | 16% |
| Rb–Br | 4.006 | 2 | 0.0083 | 0.0244 | 0.0474 | 0.0707 | 0.1058 | 0.1409 | 5% |
| Rb–Br | 4.275 | 2 | 0.0084 | 0.0254 | 0.0493 | 0.0735 | 0.1101 | 0.1466 | 11% |
| Rb–Br | 4.380 | 2 | 0.0072 | 0.0203 | 0.0393 | 0.0585 | 0.0875 | 0.1166 | 8% |
| Au–Br | 2.392 | 2 | 0.0013 | 0.0014 | 0.0019 | 0.0025 | 0.0036 | 0.0047 | 96% |
| Au–Br | 2.401 | 2 | 0.0013 | 0.0014 | 0.0019 | 0.0026 | 0.0038 | 0.0049 | 95% |
| Au–Br | 2.412 | 2 | 0.0013 | 0.0015 | 0.0020 | 0.0028 | 0.0040 | 0.0052 | 95% |
| Au–Br | 2.416 | 2 | 0.0013 | 0.0015 | 0.0021 | 0.0029 | 0.0041 | 0.0054 | 95% |
| Rb–Au | 3.447 | 2 | 0.0039 | 0.0087 | 0.0165 | 0.0245 | 0.0365 | 0.0486 | 64% |
| Rb–Au | 3.627 | 2 | 0.0052 | 0.0139 | 0.0269 | 0.0401 | 0.0599 | 0.0798 | 39% |
| Rb–Au | 3.990 | 2 | 0.0060 | 0.0175 | 0.0341 | 0.0509 | 0.0761 | 0.1014 | 34% |
| Rb–Au | 3.998 | 2 | 0.0059 | 0.0170 | 0.0330 | 0.0492 | 0.0736 | 0.0981 | 24% |
| Rb–Au | 4.118 | 2 | 0.0061 | 0.0185 | 0.0360 | 0.0538 | 0.0805 | 0.1072 | 29% |
| Rb–Au | 4.223 | 2 | 0.0067 | 0.0208 | 0.0407 | 0.0608 | 0.0909 | 0.1212 | 19% |
| Rb–Au | 4.343 | 2 | 0.0055 | 0.0155 | 0.0301 | 0.0448 | 0.0671 | 0.0893 | 25% |
| Rb–Au | 4.448 | 2 | 0.0056 | 0.0158 | 0.0306 | 0.0455 | 0.0681 | 0.0908 | 30% |

Where a shell is narrow, a measurement sees its thermal σ² and the static variance of its lengths added together. By kind, and split at any gap of over 0.2 Å, these are:

| Pair | Contacts in the primitive cell | Mean length (Å) | Static variance (Å²) | Thermal σ² at 20 K (Å²) | At 300 K | Range of lengths (Å) | Range of σ² at 300 K |
| --- | --- | --- | --- | --- | --- | --- | --- |
| Mg–Br | 24 | 2.673 | 0.0033 | 0.0046 | 0.0124 | 2.589 to 2.770 | 0.0084 to 0.0191 |
| Rb–Br from 3.30 Å | 32 | 3.584 | 0.0331 | 0.0062 | 0.0427 | 3.299 to 4.006 | 0.0178 to 0.0733 |
| Rb–Br from 4.28 Å | 4 | 4.328 | 0.0028 | 0.0078 | 0.0660 | 4.275 to 4.380 | 0.0585 to 0.0735 |
| Au–Br | 8 | 2.405 | 0.0001 | 0.0013 | 0.0027 | 2.392 to 2.416 | 0.0025 to 0.0029 |
| Rb–Au from 3.45 Å | 4 | 3.537 | 0.0081 | 0.0046 | 0.0323 | 3.447 to 3.627 | 0.0245 to 0.0401 |
| Rb–Au from 3.99 Å | 12 | 4.187 | 0.0288 | 0.0060 | 0.0508 | 3.990 to 4.448 | 0.0448 to 0.0608 |

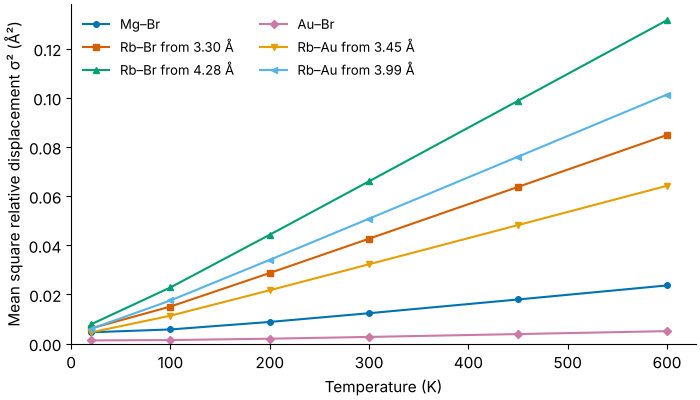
The mean σ² of each kind of near contact in S1. A stiff bond has a small value that rises slowly.

#### Pair distribution

Every pair within 13.5 Å adds a Gaussian of variance σ² at its distance. With ρᵢⱼ(r) the pairs of two elements per Å and per atom, each counted from both of its atoms, ρ the atoms per Å³ and w an element's weight, G(r) = Σ wᵢ·wⱼ·ρᵢⱼ(r)/(⟨w⟩²·r) − 4πr·ρ. Here ρ = 1/29.721. For X-rays w is taken as the atomic number, and for neutrons it is the natural element's scattering length in pymatgen's table. At 300 K, in 1/Å²:

| r (Å) | X-rays | neutrons |
| --- | --- | --- |
| 1.20 | −0.51 | −0.51 |
| 1.30 | −0.55 | −0.55 |
| 1.40 | −0.59 | −0.59 |
| 1.50 | −0.63 | −0.63 |
| 1.60 | −0.68 | −0.68 |
| 1.70 | −0.72 | −0.72 |
| 1.80 | −0.76 | −0.76 |
| 1.90 | −0.80 | −0.80 |
| 2.00 | −0.85 | −0.85 |
| 2.10 | −0.89 | −0.89 |
| 2.20 | −0.93 | −0.93 |
| 2.30 | −0.48 | −0.67 |
| 2.40 | 2.41 | 1.15 |
| 2.50 | −0.15 | 0.05 |
| 2.60 | −0.53 | 0.47 |
| 2.70 | −0.59 | 0.39 |
| 2.80 | −0.88 | −0.35 |
| 2.90 | −1.07 | −0.89 |
| 3.00 | −1.05 | −1.06 |
| 3.10 | −0.78 | −0.90 |
| 3.20 | −0.28 | −0.48 |
| 3.30 | 0.28 | 0.03 |
| 3.40 | 0.67 | 0.45 |
| 3.50 | 0.94 | 0.86 |
| 3.60 | 1.23 | 1.36 |
| 3.70 | 1.41 | 1.69 |
| 3.80 | 1.38 | 1.67 |
| 3.90 | 1.13 | 1.30 |
| 4.00 | 0.78 | 0.74 |
| 4.10 | 0.46 | 0.23 |
| 4.20 | 0.21 | −0.14 |
| 4.30 | 0.01 | −0.34 |
| 4.40 | −0.18 | −0.42 |
| 4.50 | −0.36 | −0.43 |
| 4.60 | −0.48 | −0.37 |
| 4.70 | −0.45 | −0.19 |
| 4.80 | −0.29 | 0.06 |
| 4.90 | −0.54 | −0.24 |
| 5.00 | −0.73 | −0.54 |
| 5.10 | −0.73 | −0.63 |
| 5.20 | −0.56 | −0.58 |
| 5.30 | −0.34 | −0.51 |
| 5.40 | −0.22 | −0.54 |
| 5.50 | −0.24 | −0.62 |
| 5.60 | −0.35 | −0.68 |
| 5.70 | −0.42 | −0.62 |
| 5.80 | −0.35 | −0.39 |
| 5.90 | −0.12 | −0.03 |
| 6.00 | 0.19 | 0.35 |
| 6.10 | 0.50 | 0.63 |
| 6.20 | 0.74 | 0.79 |
| 6.30 | 0.84 | 0.81 |
| 6.40 | 0.80 | 0.74 |
| 6.50 | 0.70 | 0.65 |
| 6.60 | 0.63 | 0.61 |
| 6.70 | 0.58 | 0.58 |
| 6.80 | 0.50 | 0.49 |
| 6.90 | 0.32 | 0.30 |
| 7.00 | 0.12 | 0.10 |
| 7.10 | −0.05 | −0.02 |
| 7.20 | −0.19 | −0.09 |
| 7.30 | −0.31 | −0.15 |
| 7.40 | −0.44 | −0.27 |
| 7.50 | −0.52 | −0.41 |
| 7.60 | −0.52 | −0.50 |
| 7.70 | −0.43 | −0.51 |
| 7.80 | −0.33 | −0.47 |
| 7.90 | −0.29 | −0.43 |
| 8.00 | −0.30 | −0.37 |

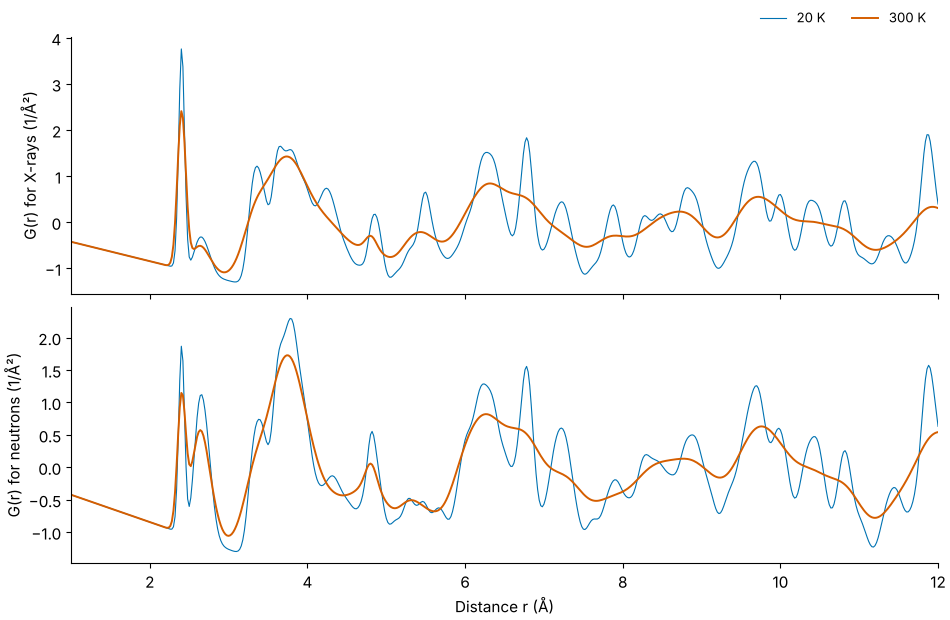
The reduced pair distribution function of S1 at 20 and 300 K, weighted for X-rays and for neutrons. The peaks' widths come from harmonic vibration alone, with no instrument's blur.

#### Kinetic energies and isotopes

An atom's kinetic energy K is half of its share of every mode's energy, and its mean force constant is its mass times its mean square angular frequency. K exceeds the classical 3kT/2 by an amount that, when hot, goes as the force constant over the mass, so among one element's sites the stiffest draws the heavy isotopes most. Modes too soft to count elsewhere are given their classical energy here. For a nominal isotope one unit heavier than the element's mean mass m, whether or not it has one, ln β = (K/kT − 3/2)/(m + 1), to first order in the mass. For the first site below at 300 K that is (42.371/25.852 − 1.5)/(24.30 + 1) = 5.49×10⁻³. Between two phases at equilibrium the difference of their 1000 ln β is the vibrational part of the fractionation, per thousand. In the heaviest elements the nucleus's size matters more.

| Element | Atoms | Nearest neighbour (Å) | K at 20 K (meV) | K at 300 K | K at 600 K | Force constant (N/m) | 1000 ln β at 300 K | At 600 K |
| --- | --- | --- | --- | --- | --- | --- | --- | --- |
| Mg | 2 | 2.611 | 19.731 | 42.371 | 79.384 | 71 | 5.49 | 1.40 |
| Mg | 2 | 2.589 | 20.311 | 42.557 | 79.479 | 75 | 5.78 | 1.47 |
| Br | 2 | 2.416 | 11.252 | 40.189 | 78.269 | 91 | 0.67 | 0.17 |
| Br | 2 | 2.412 | 10.776 | 40.115 | 78.232 | 86 | 0.64 | 0.16 |
| Br | 2 | 2.392 | 10.206 | 40.026 | 78.188 | 80 | 0.60 | 0.15 |
| Br | 2 | 2.401 | 10.206 | 40.031 | 78.190 | 81 | 0.60 | 0.15 |
| Br | 2 | 2.695 | 9.289 | 39.621 | 77.980 | 54 | 0.40 | 0.10 |
| Br | 2 | 2.661 | 9.841 | 39.725 | 78.033 | 60 | 0.45 | 0.11 |
| Br | 2 | 2.609 | 9.697 | 39.756 | 78.049 | 63 | 0.47 | 0.12 |
| Br | 2 | 2.589 | 9.724 | 39.766 | 78.054 | 63 | 0.47 | 0.12 |
| Rb | 2 | 3.299 | 6.570 | 39.187 | 77.761 | 28 | 0.18 | 0.05 |
| Rb | 2 | 3.451 | 5.815 | 39.075 | 77.705 | 20 | 0.13 | 0.03 |
| Au | 2 | 2.401 | 7.248 | 39.554 | 77.949 | 123 | 0.15 | 0.04 |
| Au | 2 | 2.392 | 7.241 | 39.572 | 77.959 | 126 | 0.16 | 0.04 |

### Limits

As a test, six supercells were drawn from the harmonic phonons' own distribution of displacements, with zero-point motion. This is the rms force that the harmonic constants miss in them, as a share of the whole, at the first of 100, 300 and 600 K where it passes 40%. A large share need not shift an element's mean frequency much.

| T (K) | All atoms of S1 | Mg | Br | Rb | Au |
| --- | --- | --- | --- | --- | --- |
| 300 | 33% | 38% | 33% | 42% | 26% |
| 600 | 48% | 48% | 47% | 62% | 41% |

The motion is harmonic, so the peaks are symmetric. These values have no error bar of their own. In S1 48% of the rms force at 600 K isn't harmonic, so its values at that temperature and above are rough. For Rb in S1 42% of the rms force isn't harmonic at 300 K, so that element's motion is rough from there. No separate long-range electric term is added to the phonons, so the splitting of longitudinal from transverse optical modes is missing at Γ and rough near it.

## Optical properties of RbMgAuBr4 in polymorph S1

It is one ordered structure, in space group P21.

#### Set-up

The cell has 28 atoms, and these vectors in Å, which fix the axes x, y and z and all fractional coordinates: a₁ = (0.0000, -6.8037, 0.0000); a₂ = (-9.7583, 0.0000, -0.0048); a₃ = (3.5450, 0.0000, -12.6206). The ground state is that of r²SCAN+rVV10 in VASP, at 600 eV on a 3×2×2 mesh, with 232 valence electrons.

```
       N       E                     dE             d eps       ncg     rms          rms(c)
DAV:   1     0.266199990125E+04    0.26620E+04   -0.11339E+05  2655   0.164E+03
DAV:   2     0.680575307746E+01   -0.26552E+04   -0.24866E+04  3540   0.546E+02
DAV:   3    -0.556438501828E+03   -0.56324E+03   -0.54935E+03  4320   0.319E+02
DAV:   4    -0.602217180312E+03   -0.45779E+02   -0.45333E+02  3960   0.109E+02
DAV:   5    -0.608359089312E+03   -0.61419E+01   -0.61307E+01  4260   0.280E+01
DAV:   6    -0.609526907066E+03   -0.11678E+01   -0.11675E+01  4485   0.970E+00    0.102E+02
DAV:   7    -0.528574252686E+03    0.80953E+02   -0.19133E+01  3705   0.318E+01    0.600E+01
DAV:   8    -0.525601218763E+03    0.29730E+01   -0.53989E+00  4785   0.130E+01    0.205E+01
DAV:   9    -0.524882899529E+03    0.71832E+00   -0.11770E+00  4590   0.566E+00    0.182E+01
DAV:  10    -0.523842364184E+03    0.10405E+01   -0.10794E+00  4560   0.875E+00    0.118E+01
DAV:  11    -0.523550770460E+03    0.29159E+00   -0.67422E-01  4395   0.354E+00    0.105E+01
DAV:  12    -0.523214530984E+03    0.33624E+00   -0.19378E+00  3600   0.453E+00    0.451E+00
DAV:  13    -0.523306422111E+03   -0.91891E-01   -0.89531E-01  4350   0.560E+00    0.209E+00
DAV:  14    -0.523285668573E+03    0.20754E-01   -0.73745E-02  3705   0.866E-01    0.165E+00
DAV:  15    -0.523237033517E+03    0.48635E-01   -0.10006E-01  3915   0.176E+00    0.723E-01
DAV:  16    -0.523232274601E+03    0.47589E-02   -0.49396E-02  3975   0.758E-01    0.751E-01
DAV:  17    -0.523233458564E+03   -0.11840E-02   -0.60936E-03  4095   0.287E-01    0.126E+00
DAV:  18    -0.523233705702E+03   -0.24714E-03   -0.79356E-03  4560   0.798E-01    0.931E-01
DAV:  19    -0.523233827873E+03   -0.12217E-03   -0.34466E-03  3675   0.200E-01    0.654E-01
DAV:  20    -0.523233202496E+03    0.62538E-03   -0.80663E-04  4515   0.255E-01    0.125E-01
DAV:  21    -0.523233034140E+03    0.16836E-03   -0.10097E-03  4095   0.147E-01    0.782E-02
DAV:  22    -0.523233078831E+03   -0.44692E-04   -0.11559E-04  3630   0.752E-02    0.198E-01
DAV:  23    -0.523233076918E+03    0.19131E-05   -0.14228E-05  1980   0.253E-02
   1 F= -.52323308E+03 E0= -.52323308E+03  d E =-.221601E-45
```

Its density was then held while many empty bands were found on other meshes. ε₂ is the sum of the squared dipoles of all the vertical transitions at each energy, integrated by tetrahedra, and ε₁ follows from it by the Kramers–Kronig relation. This treats electrons and holes as independent, so it has no excitons, no local fields and no transitions that need a phonon. These are the optical run's main settings.

```
ENCUT = 600
NBANDS = 354
ISMEAR = -5
SIGMA = 0.03
METAGGA = R2SCAN
LUSE_VDW = True
BPARAM = 11.95
CPARAM = 0.0093
ICHARG = 11
LOPTICS = True
OMEGAMAX = 120
NEDOS = 12001
CSHIFT = 1e-06
```

#### Convergence

On the 3×2×2 mesh VASP's real part begins with the static tensor:

```
  frequency dependent      REAL DIELECTRIC FUNCTION (independent particle, no local field effects) density-density
     E(ev)        X           Y           Z          XY          YZ          ZX
    0.000000    3.596958    3.718857    3.797860    0.000000    0.000000    0.229966
```

On the 4×3×3 mesh VASP's real part begins with the static tensor:

```
  frequency dependent      REAL DIELECTRIC FUNCTION (independent particle, no local field effects) density-density
     E(ev)        X           Y           Z          XY          YZ          ZX
    0.000000    3.597949    3.717504    3.799525    0.000000    0.000000    0.230204
```

| Mesh | Distinct points | Bands | Complete to (eV) | Least direct gap (eV) | ε₁(0) along x | Along y | Along z | Mean |
| --- | --- | --- | --- | --- | --- | --- | --- | --- |
| 3×2×2 | 8 | 360 | 24.24 | 3.089 | 3.597 | 3.719 | 3.798 | 3.705 |
| 4×3×3 | 15 | 360 | 24.06 | 3.089 | 3.598 | 3.717 | 3.800 | 3.705 |

A run is complete up to its top band's lowest level, measured from the valence top. VASP rounds the number of bands up to suit its processors, so two meshes can have unlike numbers. The finer mesh is the one used from here on. As a check, the static limit was also summed directly from the dipoles at the mesh's points, as ε = 1 + (8π e²/V) Σ w r²/ΔE, where r² is the squared dipole as a mean over x, y and z, with e² = 14.400 eV Å, V = 838.03 Å³ and w each point's weight with its spins. That gives 3.704, against 3.705 from VASP. Up to 22 eV, where both runs are complete, this sum is 3.650 on the coarser mesh and 3.648 on the finer. The table shows how this sum and the oscillator strengths build up with the transitions' energy.

| Up to (eV) | ε₁(0) so far | Electrons' worth of strength |
| --- | --- | --- |
| 4 | 1.019 | 0.16 |
| 5 | 1.155 | 1.92 |
| 6 | 1.504 | 8.43 |
| 7 | 1.942 | 19.73 |
| 8 | 2.275 | 31.05 |
| 9 | 2.563 | 43.69 |
| 10 | 2.814 | 57.45 |
| 11 | 3.024 | 71.47 |
| 12 | 3.174 | 83.47 |
| 14 | 3.341 | 100.35 |
| 16 | 3.441 | 113.92 |
| 18 | 3.528 | 129.13 |
| 20 | 3.606 | 146.16 |
| 22 | 3.648 | 157.50 |
| 24 | 3.675 | 165.97 |
| 26 | 3.691 | 172.03 |
| 28 | 3.697 | 174.78 |
| 30 | 3.700 | 175.99 |
| all | 3.704 | 181.52 |

A complete set of bands would give about the cell's 232 electrons, so 50 are missing, all in transitions above 24.06 eV. One electron's strength at the energy ΔE adds (4π e² ħ²/mV)/ΔE² = 1.65 eV²/ΔE² to the static permittivity. So the permittivity here is too low, by at most 50 × 1.65/24.06² = 0.14, and by less as far as those transitions lie higher.

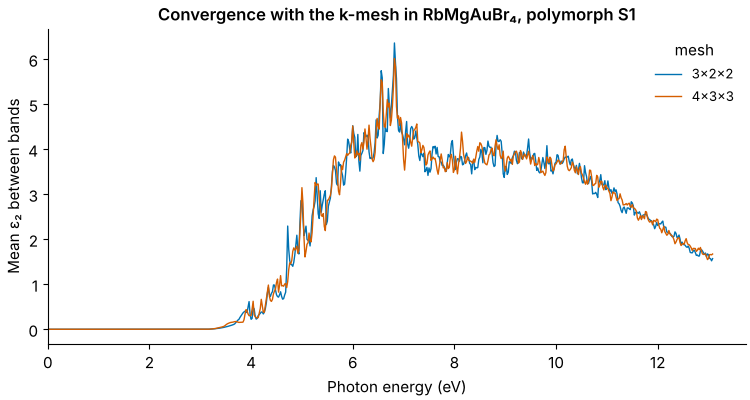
The mean ε₂ of transitions between bands on each k-mesh, as calculated, with no shift and no further smoothing.

#### The gap

The band edges were sought on the finer mesh and in a further run at the held density, at Γ and at the band edges' own points. These are VASP's levels in eV round the gap, where the edges and the least direct gap lie.

```
 k-point     1 :       0.0000    0.0000    0.0000
  band No.  band energies     occupation
    115       0.4790      2.00000
    116       0.7669      2.00000
    117       3.8558      0.00000
    118       4.7187      0.00000
```

So r²SCAN+rVV10 has the valence top at Γ and the conduction bottom at Γ, and its gap is 3.8558 − 0.7669 = 3.089 eV. The least direct gap is 3.089 eV, at Γ.

A semilocal functional tends to make gaps too narrow, so the levels were calculated again in the hybrid HSE06. A gap needs fewer k-points than a spectrum does. It was run at 500 eV on a 2×2×1 mesh, with the band edges' own points added at no weight where the mesh lacks them. r²SCAN was run first with the same settings and no rVV10, to give the starting orbitals and a gap to compare with.

```
 k-point     1 :       0.0000    0.0000    0.0000
  band No.  band energies     occupation
    115       0.4891      2.00000
    116       0.7770      2.00000
    117       3.9108      0.00000
    118       4.7488      0.00000
```

Its gap is 3.9108 − 0.7770 = 3.134 eV, and its least direct gap among these few points 3.134 eV. The hybrid then took these settings and cycles.

```
ENCUT = 500
NBANDS = 135
GGA = PE
LHFCALC = True
HFSCREEN = 0.20787
PRECFOCK = Fast
```

```
       N       E                     dE             d eps       ncg     rms          rms(c)
DAV:   1    -0.956771028015E+02   -0.95677E+02   -0.32950E+00  1620   0.191E+01    0.115E+01
DAV:   2    -0.957334724991E+02   -0.56370E-01   -0.37808E-01  1860   0.214E+00    0.110E+01
DAV:   3    -0.957320967125E+02    0.13758E-02   -0.29245E-02  2055   0.103E+00    0.859E+00
DAV:   4    -0.957292772525E+02    0.28195E-02   -0.14991E-02  1830   0.735E-01    0.632E+00
DAV:   5    -0.957288372132E+02    0.44004E-03   -0.35337E-03  1185   0.353E-01    0.476E+00
DAV:   6    -0.957288754745E+02   -0.38261E-04   -0.35063E-03  1215   0.259E-01    0.363E+00
DAV:   7    -0.957288905877E+02   -0.15113E-04   -0.43332E-04   720   0.214E-01
   1 F= -.95728891E+02 E0= -.95728891E+02  d E =-.110136E-55
```

These are its levels at every point that was run.

```
 k-point     1 :       0.0000    0.0000    0.0000
  band No.  band energies     occupation
    115      -0.0450      2.00000
    116       0.3118      2.00000
    117       4.1238      0.00000
    118       5.1836      0.00000
 k-point     2 :       0.5000    0.0000    0.0000
  band No.  band energies     occupation
    115       0.1537      2.00000
    116       0.1537      2.00000
    117       5.0273      0.00000
    118       5.0273      0.00000
 k-point     3 :       0.0000    0.5000    0.0000
  band No.  band energies     occupation
    115       0.0791      2.00000
    116       0.1937      2.00000
    117       4.7861      0.00000
    118       4.8264      0.00000
 k-point     4 :       0.5000    0.5000    0.0000
  band No.  band energies     occupation
    115       0.0862      2.00000
    116       0.0862      2.00000
    117       5.1076      0.00000
    118       5.1076      0.00000
```

The valence top lies at Γ and the conduction bottom at Γ, so the gap is 4.1238 − 0.3118 = 3.812 eV. Among these points the least direct gap is 3.812 eV, at Γ. At the same settings the hybrid thus changes the gap by +0.678 eV. Those settings, with no rVV10, a lower cutoff and fewer points, take the gap from r²SCAN+rVV10's 3.089 to 3.134 eV, which no error bar here covers. Against the gap of the spectrum's own bands, HSE06's lies 3.8120 − 3.0889 = 0.7231 eV higher. Moving all their empty levels up by that puts their least direct gap at 3.089 + 0.723 = 3.81 eV.

For an error bar both were run again on a 2×1×1 mesh. First r²SCAN, then HSE06:

```
 k-point     1 :       0.0000    0.0000    0.0000
  band No.  band energies     occupation
    115       0.4926      2.00000
    116       0.7802      2.00000
    117       3.9123      0.00000
    118       4.7500      0.00000
```

```
 k-point     1 :       0.0000    0.0000    0.0000
  band No.  band energies     occupation
    115      -0.0455      2.00000
    116       0.3119      2.00000
    117       4.1301      0.00000
    118       5.1857      0.00000
```

Here the gaps are 3.9123 − 0.7802 = 3.132 eV and 4.1301 − 0.3119 = 3.818 eV, so the hybrid's change is +0.686 eV. HSE06's gaps on the two meshes differ by |3.8120 − 3.8182| = 0.0062 eV.

Heavy atoms' orbitals make up part of the band edges, so r²SCAN was also run with spinors and spin–orbit coupling, self-consistently on a 2×2×1 mesh with the band edges' own points added. These are the edges without the coupling, and then with it, where each level holds one electron.

```
 k-point     1 :       0.0000    0.0000    0.0000
  band No.  band energies     occupation
    115       0.2502      2.00000
    116       0.5382      2.00000
    117       3.6718      0.00000
    118       4.5098      0.00000
```

```
 k-point     1 :       0.0000    0.0000    0.0000
  band No.  band energies     occupation
    229       0.3961      1.00000
    230       0.3961      1.00000
    231       0.6295      1.00000
    232       0.6295      1.00000
    233       3.6741      0.00000
    234       3.6741      0.00000
    235       4.5031      0.00000
    236       4.5031      0.00000
```

The gap goes from 3.6718 − 0.5382 = 3.134 eV to 3.6741 − 0.6295 = 3.045 eV, a change of -0.089 eV. Added to HSE06's gap, that gives 3.72 eV. The spectrum below leaves the coupling out.

#### Which transitions are allowed

A transition's oscillator strength along an axis is f = ΔE |r|² / (ħ²/2m), with r the dipole between its two states, read from VASP's file WAVEDER. It is added up over degenerate levels, for one spin. ħ²/2m is 3.810 eV Å². Here and below, physical constants are CODATA's. V1 is the highest filled band and C1 the lowest empty one. Here a transition counts as allowed if f reaches 0.05 along some axis, as forbidden if it stays under 0.001, and as weak in between. These are the lowest at the points of the further run, among those from at most the 11 highest filled bands to at most the 7 lowest empty ones, with r²SCAN+rVV10's own energies.

At Γ:

| ΔE (eV) | From | To | r² along x, y, z (Å²) | f along x | f along y | f along z | Kind |
| --- | --- | --- | --- | --- | --- | --- | --- |
| 3.089 | V1 (Au d 47% and Br p 43%) | C1 (Au d 28%, Br p 26%, Br s 20% and Au s 14%) | 0.0000, 0.0978, 0.0000 | 0.0000 | 0.0793 | 0.0000 | allowed |
| 3.377 | V2 (Au d 51% and Br p 44%) | C1 (Au d 28%, Br p 26%, Br s 20% and Au s 14%) | 0.0002, 0.0000, 0.0142 | 0.0001 | 0.0000 | 0.0126 | weak |
| 3.585 | V3 (Br p 49% and Au d 48%) | C1 (Au d 28%, Br p 26%, Br s 20% and Au s 14%) | 0.0056, 0.0000, 0.0141 | 0.0053 | 0.0000 | 0.0132 | weak |
| 3.590 | V4 (Au d 51% and Br p 45%) | C1 (Au d 28%, Br p 26%, Br s 20% and Au s 14%) | 0.0000, 0.0198, 0.0000 | 0.0000 | 0.0187 | 0.0000 | weak |
| 3.839 | V5 (Br p 51% and Au d 45%) | C1 (Au d 28%, Br p 26%, Br s 20% and Au s 14%) | 0.0000, 0.0001, 0.0000 | 0.0000 | 0.0001 | 0.0000 | forbidden |
| 3.901 | V6 (Au d 52% and Br p 46%) | C1 (Au d 28%, Br p 26%, Br s 20% and Au s 14%) | 0.0844, 0.0000, 0.0259 | 0.0864 | 0.0000 | 0.0265 | allowed |
| 3.917 | V7 (Au d 50% and Br p 47%) | C1 (Au d 28%, Br p 26%, Br s 20% and Au s 14%) | 0.0000, 0.0100, 0.0000 | 0.0000 | 0.0102 | 0.0000 | weak |
| 3.952 | V1 (Au d 47% and Br p 43%) | C2 (Br p 38%, Au s 28% and Au d 18%) | 0.0000, 0.0411, 0.0000 | 0.0000 | 0.0426 | 0.0000 | weak |
| 3.975 | V1 (Au d 47% and Br p 43%) | C3 (Br p 40%, Au s 26% and Au d 18%) | 0.0001, 0.0000, 0.0001 | 0.0001 | 0.0000 | 0.0001 | forbidden |
| 3.991 | V8 (Au d 53% and Br p 45%) | C1 (Au d 28%, Br p 26%, Br s 20% and Au s 14%) | 0.0014, 0.0000, 0.0029 | 0.0014 | 0.0000 | 0.0030 | weak |
| 4.039 | V9 (Br p 77% and Au d 21%) | C1 (Au d 28%, Br p 26%, Br s 20% and Au s 14%) | 0.5706, 0.0000, 0.0001 | 0.6049 | 0.0000 | 0.0001 | allowed |
| 4.099 | V10 (Br p 46% and Au d 45%) | C1 (Au d 28%, Br p 26%, Br s 20% and Au s 14%) | 0.0000, 0.0037, 0.0000 | 0.0000 | 0.0040 | 0.0000 | weak |

The lowest transition, at Γ, goes from Au d 47% and Br p 43% to Au d 28%, Br p 26%, Br s 20% and Au s 14%. It is allowed, with f = 0.079 along y.

#### The spectrum

These are rows of VASP's imaginary part, every 0.1 eV and then every 0.5, on the 4×3×3 mesh, from just under the gap, before any shift.

```
  frequency dependent IMAGINARY DIELECTRIC FUNCTION (independent particle, no local field effects) density-density
     E(ev)      X         Y         Z        XY        YZ        ZX
    2.800000    0.000000    0.000000    0.000000    0.000000    0.000000    0.000000
    2.900000    0.000000    0.000000    0.000000    0.000000    0.000000    0.000000
    3.000000    0.000000    0.000000    0.000000    0.000000    0.000000    0.000000
    3.100000    0.000009    0.000116    0.000006    0.000000    0.000000   -0.000002
    3.200000    0.000896    0.011662    0.000569    0.000000    0.000000   -0.000185
    3.300000    0.003392    0.046174    0.002351    0.000000    0.000000   -0.000725
    3.400000    0.008272    0.114508    0.006754    0.000000    0.000000   -0.002031
    3.500000    0.024870    0.235135    0.024505    0.000000    0.000000   -0.007982
    3.600000    0.048172    0.342028    0.066280    0.000000    0.000000   -0.017991
    3.700000    0.057334    0.276819    0.183090    0.000000    0.000000   -0.037614
    3.800000    0.066847    0.166518    0.236628    0.000000    0.000000   -0.032057
    3.900000    0.363692    0.617510    0.382873    0.000000    0.000000   -0.193887
    4.000000    0.254914    0.323541    0.334031    0.000000    0.000000   -0.014271
    4.100000    0.289641    0.243740    0.240978    0.000000    0.000000    0.125108
    4.200000    0.753841    0.631469    0.935558    0.000000    0.000000    0.075459
    4.300000    0.774923    0.533970    0.737077    0.000000    0.000000    0.276837
    4.400000    0.670896    0.497745    0.679152    0.000000    0.000000    0.362806
    4.500000    0.849851    0.991992    1.144066    0.000000    0.000000    0.539038
    4.600000    0.810081    1.009508    0.958844    0.000000    0.000000    0.497614
    4.700000    0.671233    1.236920    0.817229    0.000000    0.000000    0.315412
    4.800000    1.008602    2.087622    1.481407    0.000000    0.000000    0.386590
    4.900000    1.070129    2.634656    1.893414    0.000000    0.000000    0.274559
    5.000000    1.754517    4.406260    3.386893    0.000000    0.000000    0.265096
    5.100000    0.939272    2.141104    2.547247    0.000000    0.000000    0.594281
    5.200000    1.280693    2.208755    2.790147    0.000000    0.000000    0.648017
    5.300000    1.926944    3.489603    4.128234    0.000000    0.000000    1.348685
    5.400000    1.816718    2.665713    3.036596    0.000000    0.000000    0.648029
    5.500000    2.313714    2.297039    3.615799    0.000000    0.000000    0.983841
    5.600000    2.640245    3.068909    4.409798    0.000000    0.000000    1.219224
    5.700000    2.969988    2.753706    4.263796    0.000000    0.000000    1.253225
    5.800000    3.296154    2.618213    4.602722    0.000000    0.000000    1.060588
    5.900000    3.914660    3.100518    4.606885    0.000000    0.000000    1.168672
    6.000000    5.471855    3.506663    4.634410    0.000000    0.000000    1.032264
    6.100000    4.613094    2.978365    3.980025    0.000000    0.000000    0.736261
    6.200000    4.545203    2.972590    4.453145    0.000000    0.000000    1.397315
    6.300000    3.955454    3.687434    5.021770    0.000000    0.000000    1.589239
    6.400000    3.446606    3.024658    4.604534    0.000000    0.000000    1.545838
    6.500000    3.956693    4.207601    5.314536    0.000000    0.000000    1.429465
    6.600000    4.400132    3.885042    6.084893    0.000000    0.000000    1.863618
    6.700000    4.193235    4.179344    6.230943    0.000000    0.000000    1.567873
    6.800000    4.783249    4.823548    6.264551    0.000000    0.000000    0.832272
    6.900000    4.310098    5.270735    4.729943    0.000000    0.000000    0.677744
    7.000000    3.511455    3.756399    3.843376    0.000000    0.000000    0.483488
    7.100000    4.661308    4.184867    4.245674    0.000000    0.000000    0.918608
    7.200000    4.859836    4.836984    3.686732    0.000000    0.000000    0.590226
    7.300000    4.422510    4.889103    3.298634    0.000000    0.000000    0.298012
    7.400000    3.818140    5.079118    3.251687    0.000000    0.000000    0.096919
    7.500000    3.699071    4.715014    3.288560    0.000000    0.000000   -0.015983
    7.600000    3.501194    4.531812    3.193847    0.000000    0.000000   -0.269340
    7.700000    3.257920    4.580179    2.954627    0.000000    0.000000   -0.100926
    7.800000    3.496595    4.274797    3.111984    0.000000    0.000000    0.098080
    7.900000    3.754122    4.224659    2.848014    0.000000    0.000000    0.092554
    8.000000    3.431252    4.047102    3.039080    0.000000    0.000000   -0.117620
    8.100000    3.646936    4.656328    3.070012    0.000000    0.000000   -0.057409
    8.200000    3.673231    4.330993    3.526480    0.000000    0.000000   -0.314931
    8.300000    4.140966    4.081508    3.023455    0.000000    0.000000   -0.351352
    8.400000    3.748343    4.178855    3.161717    0.000000    0.000000   -0.078509
    8.500000    4.390654    4.576087    3.584020    0.000000    0.000000   -0.190472
    8.600000    3.961380    3.819543    3.298739    0.000000    0.000000   -0.086314
    8.700000    3.980581    4.129426    3.474539    0.000000    0.000000    0.015703
    8.800000    4.267906    3.874952    4.118309    0.000000    0.000000   -0.204701
    8.900000    3.821675    3.870262    3.899591    0.000000    0.000000   -0.305692
    9.000000    3.494151    3.590048    3.450938    0.000000    0.000000   -0.301005
    9.100000    3.577530    3.760568    3.794607    0.000000    0.000000   -0.113006
    9.200000    3.735771    4.167644    3.951853    0.000000    0.000000   -0.125768
    9.300000    4.146577    3.996940    3.886659    0.000000    0.000000   -0.254484
    9.400000    3.736835    3.720506    4.175664    0.000000    0.000000   -0.312181
    9.500000    3.632671    3.701739    3.584592    0.000000    0.000000   -0.312605
    9.600000    3.601093    3.767890    3.707626    0.000000    0.000000   -0.206268
    9.700000    3.335481    3.501001    3.558919    0.000000    0.000000    0.193240
    9.800000    3.209450    3.434212    3.636051    0.000000    0.000000    0.066150
    9.900000    3.568105    3.965699    3.846368    0.000000    0.000000   -0.042355
   10.000000    3.604589    3.780873    3.566857    0.000000    0.000000   -0.330518
   10.100000    3.470960    3.650748    3.986882    0.000000    0.000000   -0.202041
   10.200000    3.423990    3.861604    4.192631    0.000000    0.000000   -0.170462
   10.300000    3.549750    3.351111    3.868025    0.000000    0.000000   -0.250524
   10.400000    3.389837    3.733893    3.732882    0.000000    0.000000   -0.286054
   10.500000    3.329708    3.301965    3.644643    0.000000    0.000000   -0.219352
   10.600000    3.326211    3.330995    3.563460    0.000000    0.000000   -0.100822
   10.700000    3.248270    3.308139    3.749737    0.000000    0.000000   -0.054076
   10.800000    3.346304    3.240517    3.837250    0.000000    0.000000   -0.059618
   10.900000    3.371616    3.114774    3.516501    0.000000    0.000000    0.155211
   11.000000    3.038195    3.100128    3.309392    0.000000    0.000000   -0.123215
   11.100000    3.036186    2.673359    3.133560    0.000000    0.000000    0.103554
   11.200000    2.829878    2.777206    2.897244    0.000000    0.000000   -0.015135
   11.300000    2.918480    2.736320    3.055490    0.000000    0.000000   -0.091070
   11.400000    2.638197    2.540458    2.976769    0.000000    0.000000    0.061177
   11.500000    2.875574    2.551898    2.889546    0.000000    0.000000   -0.041056
   11.600000    2.581122    2.488674    2.346263    0.000000    0.000000   -0.247607
   11.700000    2.710182    2.434229    2.485288    0.000000    0.000000   -0.176575
   11.800000    2.543619    2.426802    2.421384    0.000000    0.000000   -0.115017
   11.900000    2.328402    2.295801    2.239287    0.000000    0.000000   -0.028183
   12.000000    2.587630    2.333858    2.459873    0.000000    0.000000   -0.106895
   12.100000    2.344602    2.174512    2.103320    0.000000    0.000000   -0.076074
   12.200000    2.226211    1.992038    2.116838    0.000000    0.000000   -0.196381
   12.300000    2.175102    1.952820    1.994510    0.000000    0.000000   -0.139396
   12.400000    2.074595    1.990175    2.038835    0.000000    0.000000   -0.082228
   12.500000    1.933059    1.861103    1.921456    0.000000    0.000000   -0.108693
   12.600000    1.976988    1.850860    1.796135    0.000000    0.000000   -0.085087
   12.700000    1.972292    1.777345    1.668969    0.000000    0.000000   -0.113926
   12.800000    1.928722    1.743552    1.763755    0.000000    0.000000   -0.132158
   12.900000    1.687119    1.591551    1.698118    0.000000    0.000000   -0.151290
   13.000000    1.756964    1.480311    1.479253    0.000000    0.000000   -0.099692
   13.500000    1.554542    1.471646    1.410656    0.000000    0.000000   -0.041159
   14.000000    1.396280    1.428648    1.348826    0.000000    0.000000   -0.044416
   14.500000    1.166675    1.144666    1.095092    0.000000    0.000000   -0.015152
   15.000000    1.203693    1.183441    1.086809    0.000000    0.000000    0.011614
   15.500000    1.191791    1.174043    1.025412    0.000000    0.000000   -0.045072
   16.000000    1.440609    1.279453    1.140465    0.000000    0.000000    0.008061
   16.500000    1.186227    1.090769    1.050030    0.000000    0.000000   -0.014965
   17.000000    1.141654    1.029054    1.116085    0.000000    0.000000   -0.006522
   17.500000    1.213164    1.207321    1.379153    0.000000    0.000000    0.014271
   18.000000    1.326749    1.295509    1.322236    0.000000    0.000000   -0.054818
   18.500000    1.189327    1.283449    1.271186    0.000000    0.000000   -0.013942
   19.000000    1.159892    1.150294    1.114907    0.000000    0.000000   -0.018539
   19.500000    1.063830    1.014768    1.064346    0.000000    0.000000   -0.047599
   20.000000    0.911472    0.876929    0.930361    0.000000    0.000000   -0.105361
   20.500000    0.822773    0.801770    0.714543    0.000000    0.000000    0.000653
   21.000000    0.678846    0.730242    0.678373    0.000000    0.000000    0.003449
   21.500000    0.559476    0.604559    0.561026    0.000000    0.000000   -0.022077
   22.000000    0.521397    0.502368    0.487339    0.000000    0.000000   -0.000532
   22.500000    0.564867    0.540127    0.507973    0.000000    0.000000   -0.025900
   23.000000    0.456625    0.446174    0.425104    0.000000    0.000000   -0.032718
   23.500000    0.436259    0.428075    0.435349    0.000000    0.000000   -0.025717
   24.000000    0.415003    0.413359    0.388684    0.000000    0.000000   -0.025587
```

Every transition under 30 eV was moved up by the 0.723 eV that brings the gap to HSE06's, with its dipole kept, and ε₁ was found again. That takes the mean static permittivity from 3.70 to 3.48, with principal values from 3.26 to 3.70.

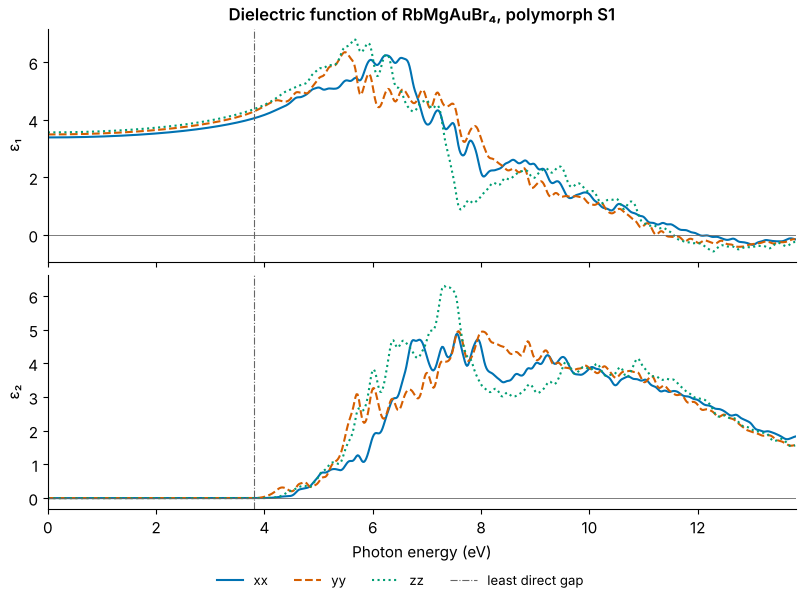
The real (top) and imaginary (bottom) diagonal parts of the dielectric tensor from independent transitions in r²SCAN+rVV10, moved up by 0.72 eV to HSE06's gap, smoothed by 0.05 eV.

The table gives the tensor that results, in the axes above, each value as a mean over 0.02 eV. The complex index is n + ik = √ε, the absorption coefficient is α = 4πk/λ, and the reflectance face on is |(√ε − 1)/(√ε + 1)|². In the table n, k and α are those of the mean of the tensor's diagonal, and R is the mean over its three principal polarisations.

| Energy (eV) | ε₁ xx | ε₁ yy | ε₁ zz | ε₁ xz | ε₂ xx | ε₂ yy | ε₂ zz | ε₂ xz | n | k | α (1/µm) | R (%) |
| --- | --- | --- | --- | --- | --- | --- | --- | --- | --- | --- | --- | --- |
| 0.0 | 3.39 | 3.49 | 3.57 | 0.20 | 0.00 | 0.00 | 0.00 | 0.00 | 1.867 | 0.000 | 0.00 | 9.1 |
| 0.5 | 3.40 | 3.50 | 3.58 | 0.20 | 0.00 | 0.00 | 0.00 | 0.00 | 1.869 | 0.000 | 0.00 | 9.2 |
| 1.0 | 3.42 | 3.53 | 3.60 | 0.21 | 0.00 | 0.00 | 0.00 | 0.00 | 1.876 | 0.000 | 0.00 | 9.3 |
| 1.5 | 3.47 | 3.58 | 3.65 | 0.22 | 0.00 | 0.00 | 0.00 | 0.00 | 1.888 | 0.000 | 0.00 | 9.5 |
| 2.0 | 3.53 | 3.65 | 3.73 | 0.23 | 0.00 | 0.00 | 0.00 | 0.00 | 1.907 | 0.000 | 0.00 | 9.7 |
| 2.5 | 3.62 | 3.75 | 3.83 | 0.24 | 0.00 | 0.00 | 0.00 | 0.00 | 1.932 | 0.000 | 0.00 | 10.1 |
| 2.9 | 3.71 | 3.86 | 3.95 | 0.26 | 0.00 | 0.00 | 0.00 | 0.00 | 1.959 | 0.000 | 0.00 | 10.5 |
| 3.0 | 3.74 | 3.89 | 3.98 | 0.27 | 0.00 | 0.00 | 0.00 | 0.00 | 1.967 | 0.000 | 0.00 | 10.6 |
| 3.1 | 3.77 | 3.93 | 4.02 | 0.27 | 0.00 | 0.00 | 0.00 | 0.00 | 1.976 | 0.000 | 0.00 | 10.7 |
| 3.2 | 3.80 | 3.96 | 4.06 | 0.28 | 0.00 | 0.00 | 0.00 | 0.00 | 1.985 | 0.000 | 0.00 | 10.9 |
| 3.3 | 3.83 | 4.00 | 4.10 | 0.29 | 0.00 | 0.00 | 0.00 | 0.00 | 1.995 | 0.000 | 0.00 | 11.0 |
| 3.4 | 3.87 | 4.05 | 4.14 | 0.30 | 0.00 | 0.00 | 0.00 | 0.00 | 2.005 | 0.000 | 0.00 | 11.2 |
| 3.5 | 3.91 | 4.10 | 4.19 | 0.30 | 0.00 | 0.00 | 0.00 | 0.00 | 2.017 | 0.000 | 0.00 | 11.3 |
| 3.6 | 3.95 | 4.15 | 4.25 | 0.31 | 0.00 | 0.00 | 0.00 | 0.00 | 2.029 | 0.000 | 0.00 | 11.5 |
| 3.7 | 4.00 | 4.21 | 4.30 | 0.32 | 0.00 | 0.00 | 0.00 | 0.00 | 2.043 | 0.000 | 0.00 | 11.7 |
| 3.8 | 4.05 | 4.29 | 4.37 | 0.33 | 0.00 | 0.00 | 0.00 | 0.00 | 2.058 | 0.000 | 0.00 | 11.9 |
| 3.9 | 4.11 | 4.38 | 4.44 | 0.35 | 0.00 | 0.01 | 0.00 | 0.00 | 2.076 | 0.001 | 0.03 | 12.2 |
| 4.0 | 4.17 | 4.48 | 4.52 | 0.36 | 0.00 | 0.03 | 0.00 | 0.00 | 2.096 | 0.003 | 0.12 | 12.5 |
| 4.1 | 4.24 | 4.58 | 4.62 | 0.37 | 0.01 | 0.10 | 0.01 | 0.00 | 2.117 | 0.009 | 0.36 | 12.8 |
| 4.2 | 4.33 | 4.69 | 4.73 | 0.38 | 0.02 | 0.19 | 0.02 | -0.01 | 2.142 | 0.017 | 0.74 | 13.2 |
| 4.3 | 4.41 | 4.67 | 4.87 | 0.40 | 0.04 | 0.33 | 0.05 | -0.02 | 2.156 | 0.033 | 1.45 | 13.4 |
| 4.4 | 4.50 | 4.62 | 5.00 | 0.43 | 0.06 | 0.30 | 0.16 | -0.03 | 2.170 | 0.039 | 1.74 | 13.6 |
| 4.5 | 4.63 | 4.75 | 5.06 | 0.48 | 0.06 | 0.17 | 0.23 | -0.04 | 2.194 | 0.035 | 1.60 | 13.9 |
| 4.6 | 4.87 | 5.12 | 5.21 | 0.47 | 0.23 | 0.39 | 0.32 | -0.12 | 2.251 | 0.070 | 3.25 | 14.8 |
| 4.7 | 4.80 | 4.95 | 5.24 | 0.73 | 0.24 | 0.34 | 0.33 | -0.05 | 2.237 | 0.068 | 3.24 | 14.6 |
| 4.8 | 4.89 | 4.78 | 5.25 | 0.70 | 0.29 | 0.32 | 0.26 | 0.12 | 2.231 | 0.065 | 3.17 | 14.5 |
| 4.9 | 5.17 | 5.29 | 5.77 | 0.72 | 0.48 | 0.38 | 0.46 | 0.14 | 2.327 | 0.095 | 4.72 | 15.9 |
| 5.0 | 5.24 | 5.54 | 5.91 | 0.81 | 0.61 | 0.38 | 0.52 | 0.26 | 2.362 | 0.107 | 5.40 | 16.4 |
| 5.1 | 4.96 | 5.40 | 5.67 | 0.72 | 0.69 | 0.54 | 0.73 | 0.39 | 2.316 | 0.141 | 7.31 | 15.8 |
| 5.2 | 5.12 | 5.98 | 5.95 | 0.69 | 0.82 | 0.79 | 1.05 | 0.54 | 2.391 | 0.186 | 9.79 | 17.0 |
| 5.3 | 5.09 | 5.86 | 5.94 | 0.57 | 0.97 | 1.18 | 1.33 | 0.64 | 2.385 | 0.243 | 13.05 | 17.1 |
| 5.4 | 5.10 | 6.15 | 6.14 | 0.41 | 0.85 | 1.29 | 0.90 | 0.38 | 2.416 | 0.210 | 11.48 | 17.4 |
| 5.5 | 5.38 | 6.42 | 6.45 | 0.49 | 0.97 | 1.86 | 1.54 | 0.42 | 2.484 | 0.293 | 16.35 | 18.7 |
| 5.6 | 5.24 | 6.08 | 6.61 | 0.50 | 1.12 | 2.48 | 1.75 | 0.29 | 2.472 | 0.361 | 20.48 | 18.8 |
| 5.7 | 5.70 | 6.18 | 7.19 | 0.67 | 1.32 | 3.57 | 2.69 | 0.31 | 2.569 | 0.492 | 28.44 | 20.9 |
| 5.8 | 5.37 | 5.05 | 6.41 | 0.85 | 0.92 | 1.90 | 2.32 | 0.49 | 2.396 | 0.357 | 21.00 | 17.7 |
| 5.9 | 5.97 | 5.52 | 6.67 | 0.92 | 1.23 | 2.03 | 2.59 | 0.54 | 2.491 | 0.391 | 23.37 | 19.2 |
| 6.0 | 6.08 | 5.08 | 6.19 | 0.86 | 1.86 | 3.66 | 4.09 | 1.26 | 2.489 | 0.643 | 39.13 | 21.0 |
| 6.1 | 5.82 | 4.35 | 5.33 | 0.43 | 1.83 | 2.68 | 3.16 | 0.66 | 2.339 | 0.547 | 33.79 | 18.4 |
| 6.2 | 6.40 | 4.89 | 6.55 | 0.84 | 2.06 | 2.12 | 3.38 | 0.86 | 2.490 | 0.506 | 31.77 | 19.7 |
| 6.3 | 6.23 | 5.32 | 6.43 | 0.35 | 2.50 | 2.67 | 4.11 | 1.29 | 2.523 | 0.613 | 39.15 | 21.1 |
| 6.4 | 5.82 | 4.41 | 4.79 | 0.50 | 3.12 | 2.96 | 4.68 | 1.15 | 2.363 | 0.758 | 49.20 | 20.4 |
| 6.5 | 6.32 | 5.07 | 5.28 | 0.09 | 3.31 | 2.65 | 4.76 | 1.28 | 2.466 | 0.724 | 47.72 | 21.5 |
| 6.6 | 6.10 | 5.03 | 4.52 | 0.04 | 3.58 | 3.32 | 4.78 | 1.40 | 2.421 | 0.804 | 53.76 | 21.8 |
| 6.7 | 6.08 | 4.74 | 4.39 | 0.05 | 4.72 | 3.13 | 4.60 | 1.05 | 2.410 | 0.860 | 58.41 | 22.0 |
| 6.8 | 5.01 | 4.61 | 4.30 | 0.11 | 4.55 | 3.00 | 4.28 | 0.86 | 2.316 | 0.851 | 58.68 | 20.9 |
| 6.9 | 4.21 | 5.05 | 4.69 | 0.29 | 4.87 | 3.08 | 4.47 | 1.28 | 2.332 | 0.887 | 62.06 | 21.6 |
| 7.0 | 3.68 | 4.43 | 4.96 | 0.83 | 4.02 | 3.82 | 4.27 | 0.99 | 2.270 | 0.890 | 63.13 | 20.7 |
| 7.1 | 3.86 | 4.29 | 4.10 | -0.02 | 3.70 | 3.10 | 4.67 | 1.57 | 2.199 | 0.870 | 62.58 | 20.0 |
| 7.2 | 4.26 | 5.28 | 4.43 | -0.38 | 4.29 | 3.99 | 5.66 | 1.78 | 2.370 | 0.980 | 71.48 | 23.3 |
| 7.3 | 3.60 | 4.38 | 3.21 | -0.76 | 5.29 | 4.04 | 7.15 | 2.52 | 2.277 | 1.206 | 89.26 | 25.3 |
| 7.4 | 3.93 | 4.47 | 3.00 | -0.87 | 4.42 | 3.96 | 6.78 | 1.79 | 2.249 | 1.123 | 84.25 | 24.3 |
| 7.5 | 4.36 | 4.86 | 2.28 | -1.13 | 4.45 | 4.41 | 5.86 | 0.84 | 2.242 | 1.094 | 83.14 | 24.6 |
| 7.6 | 2.59 | 3.73 | 0.64 | -1.20 | 4.37 | 5.02 | 4.80 | 0.57 | 1.948 | 1.213 | 93.46 | 25.0 |
| 7.7 | 2.44 | 2.87 | 0.74 | -1.30 | 4.16 | 4.25 | 4.44 | 0.85 | 1.838 | 1.166 | 90.97 | 23.3 |
| 7.8 | 3.53 | 3.67 | 1.15 | -1.02 | 4.24 | 4.13 | 4.46 | 0.77 | 1.985 | 1.076 | 85.10 | 22.5 |
| 7.9 | 3.14 | 3.94 | 1.25 | -1.10 | 4.59 | 4.50 | 3.60 | 0.33 | 1.979 | 1.069 | 85.57 | 22.2 |
| 8.0 | 1.91 | 3.16 | 1.31 | -1.23 | 4.47 | 4.95 | 3.27 | 0.35 | 1.851 | 1.142 | 92.62 | 22.5 |
| 8.1 | 2.19 | 2.92 | 1.57 | -1.06 | 3.78 | 5.14 | 3.29 | 0.13 | 1.853 | 1.098 | 90.16 | 21.4 |
| 8.2 | 2.31 | 2.83 | 1.98 | -0.96 | 3.82 | 4.56 | 3.15 | -0.01 | 1.856 | 1.035 | 86.02 | 20.0 |
| 8.3 | 2.35 | 2.55 | 1.72 | -0.87 | 3.56 | 4.55 | 3.35 | -0.27 | 1.819 | 1.050 | 88.33 | 20.0 |
| 8.4 | 2.32 | 2.47 | 1.98 | -0.59 | 3.25 | 4.36 | 2.76 | -0.13 | 1.787 | 0.968 | 82.41 | 17.9 |
| 8.5 | 2.41 | 2.15 | 1.82 | -0.58 | 3.43 | 4.22 | 3.19 | 0.13 | 1.777 | 1.016 | 87.57 | 18.9 |
| 8.6 | 2.67 | 2.32 | 1.96 | -0.70 | 3.54 | 4.24 | 3.00 | 0.09 | 1.815 | 0.989 | 86.22 | 18.7 |
| 8.7 | 2.36 | 1.98 | 2.15 | -0.75 | 3.45 | 4.17 | 2.96 | -0.05 | 1.775 | 0.993 | 87.58 | 18.6 |
| 8.8 | 2.67 | 2.69 | 2.21 | -0.67 | 3.51 | 4.26 | 3.15 | -0.04 | 1.865 | 0.976 | 87.03 | 18.7 |
| 8.9 | 2.18 | 1.39 | 2.07 | -0.74 | 3.79 | 4.56 | 3.44 | -0.14 | 1.766 | 1.113 | 100.38 | 20.9 |
| 9.0 | 2.50 | 1.69 | 1.92 | -0.57 | 4.14 | 4.07 | 3.10 | -0.33 | 1.777 | 1.060 | 96.73 | 19.6 |
| 9.1 | 2.21 | 1.94 | 2.23 | -0.35 | 3.81 | 4.22 | 3.27 | -0.12 | 1.796 | 1.048 | 96.70 | 19.5 |
| 9.2 | 2.19 | 1.59 | 2.43 | -0.40 | 4.25 | 4.51 | 3.16 | -0.22 | 1.809 | 1.098 | 102.36 | 20.5 |
| 9.3 | 1.70 | 1.23 | 1.99 | -0.37 | 4.05 | 3.94 | 3.45 | -0.06 | 1.701 | 1.120 | 105.61 | 20.6 |
| 9.4 | 1.93 | 1.60 | 2.40 | -0.36 | 3.97 | 4.11 | 3.48 | -0.05 | 1.775 | 1.085 | 103.33 | 20.2 |
| 9.5 | 1.68 | 1.33 | 2.50 | -0.41 | 4.19 | 3.69 | 3.70 | -0.18 | 1.748 | 1.104 | 106.28 | 20.5 |
| 9.6 | 1.20 | 1.41 | 1.74 | -0.38 | 4.14 | 3.93 | 4.18 | -0.32 | 1.700 | 1.201 | 116.83 | 22.2 |
| 9.7 | 1.16 | 1.20 | 1.49 | -0.40 | 3.70 | 3.74 | 3.60 | -0.19 | 1.610 | 1.143 | 112.39 | 20.8 |
| 9.8 | 1.35 | 1.25 | 1.82 | -0.09 | 3.77 | 3.86 | 3.79 | -0.25 | 1.667 | 1.143 | 113.50 | 20.8 |
| 9.9 | 1.49 | 1.46 | 1.65 | -0.34 | 3.73 | 3.95 | 3.98 | -0.07 | 1.690 | 1.150 | 115.43 | 21.1 |
| 10.0 | 1.58 | 1.17 | 1.52 | -0.39 | 3.78 | 3.63 | 3.74 | -0.16 | 1.643 | 1.131 | 114.59 | 20.6 |
| 10.1 | 1.10 | 1.01 | 1.65 | -0.25 | 3.84 | 3.78 | 4.03 | -0.34 | 1.634 | 1.189 | 121.73 | 21.8 |
| 10.2 | 0.90 | 1.18 | 0.93 | -0.17 | 3.93 | 3.67 | 3.88 | -0.26 | 1.575 | 1.215 | 125.65 | 22.3 |
| 10.3 | 0.91 | 0.74 | 1.22 | -0.07 | 3.55 | 3.91 | 3.52 | -0.13 | 1.539 | 1.189 | 124.16 | 21.7 |
| 10.4 | 0.69 | 0.63 | 1.16 | 0.00 | 3.62 | 3.79 | 3.76 | 0.07 | 1.525 | 1.222 | 128.85 | 22.6 |
| 10.5 | 1.05 | 0.87 | 1.30 | -0.31 | 3.25 | 3.44 | 3.58 | 0.09 | 1.527 | 1.122 | 119.38 | 20.2 |
| 10.6 | 1.03 | 0.98 | 0.89 | -0.32 | 3.56 | 3.81 | 4.05 | -0.07 | 1.564 | 1.216 | 130.67 | 22.4 |
| 10.7 | 0.96 | 0.77 | 1.16 | -0.36 | 3.68 | 3.76 | 3.48 | -0.29 | 1.538 | 1.185 | 128.47 | 21.7 |
| 10.8 | 0.74 | 0.45 | 1.17 | -0.25 | 3.46 | 3.76 | 3.84 | -0.14 | 1.508 | 1.221 | 133.68 | 22.7 |
| 10.9 | 0.63 | 0.39 | 0.67 | -0.17 | 3.65 | 4.02 | 4.50 | -0.17 | 1.526 | 1.329 | 146.80 | 25.1 |
| 11.0 | 0.70 | 0.37 | 0.49 | -0.25 | 3.45 | 3.32 | 3.87 | -0.24 | 1.432 | 1.238 | 138.03 | 23.1 |
| 11.1 | 0.38 | 0.52 | 0.28 | -0.05 | 3.29 | 3.55 | 3.62 | -0.36 | 1.397 | 1.248 | 140.39 | 23.5 |
| 11.2 | 0.46 | -0.11 | 0.43 | -0.05 | 3.38 | 3.70 | 3.74 | -0.23 | 1.392 | 1.295 | 147.01 | 24.8 |
| 11.3 | 0.38 | 0.18 | 0.18 | 0.08 | 3.04 | 3.17 | 3.49 | -0.11 | 1.320 | 1.224 | 140.13 | 23.2 |
| 11.4 | 0.35 | -0.11 | 0.29 | -0.06 | 3.41 | 3.47 | 3.71 | 0.04 | 1.362 | 1.296 | 149.71 | 25.0 |
| 11.5 | 0.48 | -0.02 | 0.25 | -0.05 | 3.10 | 3.16 | 3.44 | -0.11 | 1.319 | 1.226 | 142.94 | 23.4 |
| 11.6 | 0.37 | -0.04 | -0.06 | -0.04 | 3.18 | 3.08 | 3.56 | -0.05 | 1.297 | 1.263 | 148.51 | 24.5 |
| 11.7 | 0.16 | -0.12 | -0.15 | -0.13 | 3.06 | 3.22 | 3.33 | -0.12 | 1.258 | 1.273 | 150.92 | 25.1 |
| 11.8 | 0.17 | -0.26 | -0.26 | 0.04 | 2.97 | 2.68 | 3.00 | -0.06 | 1.176 | 1.225 | 146.52 | 24.7 |
| 11.9 | 0.02 | -0.18 | -0.38 | -0.25 | 2.91 | 2.90 | 3.06 | 0.03 | 1.180 | 1.253 | 151.10 | 25.4 |
| 12.0 | -0.02 | -0.35 | -0.27 | -0.11 | 2.97 | 2.86 | 2.98 | -0.13 | 1.168 | 1.256 | 152.73 | 25.6 |
| 12.1 | -0.10 | -0.15 | -0.27 | -0.13 | 2.79 | 2.59 | 2.99 | 0.02 | 1.145 | 1.218 | 149.43 | 24.7 |
| 12.2 | 0.03 | -0.28 | -0.42 | -0.15 | 2.74 | 2.62 | 2.78 | -0.08 | 1.118 | 1.214 | 150.09 | 25.1 |
| 12.3 | -0.10 | -0.35 | -0.69 | -0.28 | 2.69 | 2.65 | 2.55 | -0.15 | 1.067 | 1.233 | 153.67 | 26.7 |
| 12.4 | -0.10 | -0.18 | -0.36 | -0.06 | 2.61 | 2.34 | 2.40 | -0.21 | 1.059 | 1.157 | 145.36 | 24.2 |
| 12.5 | -0.16 | -0.33 | -0.40 | -0.13 | 2.64 | 2.60 | 2.58 | -0.08 | 1.078 | 1.208 | 153.08 | 25.4 |
| 12.6 | -0.19 | -0.29 | -0.41 | -0.12 | 2.46 | 2.35 | 2.40 | -0.03 | 1.031 | 1.165 | 148.83 | 24.8 |
| 12.7 | -0.11 | -0.39 | -0.43 | -0.12 | 2.58 | 2.28 | 2.46 | -0.16 | 1.037 | 1.176 | 151.35 | 25.2 |
| 12.8 | -0.24 | -0.38 | -0.46 | -0.09 | 2.25 | 2.12 | 2.11 | -0.08 | 0.955 | 1.129 | 146.42 | 25.1 |
| 12.9 | -0.29 | -0.37 | -0.39 | -0.13 | 2.24 | 1.96 | 2.08 | -0.19 | 0.942 | 1.111 | 145.32 | 24.9 |
| 13.0 | -0.37 | -0.32 | -0.45 | -0.10 | 2.24 | 1.97 | 2.04 | -0.09 | 0.933 | 1.117 | 147.17 | 25.2 |
| 13.1 | -0.18 | -0.24 | -0.32 | -0.04 | 1.99 | 1.94 | 2.02 | -0.11 | 0.936 | 1.060 | 140.79 | 23.2 |
| 13.2 | -0.22 | -0.22 | -0.35 | -0.08 | 1.91 | 1.86 | 1.89 | -0.11 | 0.906 | 1.042 | 139.35 | 23.3 |
| 13.3 | -0.23 | -0.22 | -0.54 | -0.06 | 2.00 | 1.84 | 1.97 | -0.11 | 0.904 | 1.072 | 144.46 | 24.3 |
| 13.4 | -0.20 | -0.33 | -0.34 | -0.04 | 1.93 | 1.75 | 1.61 | -0.11 | 0.864 | 1.019 | 138.33 | 23.6 |
| 13.5 | -0.19 | -0.21 | -0.26 | -0.12 | 1.85 | 1.67 | 1.73 | -0.10 | 0.879 | 0.996 | 136.35 | 22.4 |
| 13.6 | -0.24 | -0.27 | -0.41 | -0.04 | 1.73 | 1.61 | 1.73 | -0.17 | 0.838 | 1.006 | 138.61 | 23.7 |
| 13.7 | -0.11 | -0.22 | -0.34 | -0.01 | 1.72 | 1.49 | 1.46 | -0.15 | 0.822 | 0.948 | 131.59 | 22.3 |
| 13.8 | -0.17 | -0.16 | -0.24 | -0.06 | 1.84 | 1.58 | 1.59 | -0.17 | 0.862 | 0.968 | 135.42 | 21.9 |
| 14.0 | -0.16 | -0.15 | -0.13 | 0.02 | 1.62 | 1.52 | 1.47 | -0.11 | 0.837 | 0.920 | 130.52 | 20.7 |
| 14.5 | 0.04 | 0.19 | -0.03 | 0.05 | 1.39 | 1.35 | 1.37 | -0.08 | 0.848 | 0.809 | 118.84 | 16.7 |
| 15.0 | 0.10 | 0.12 | 0.03 | 0.03 | 1.22 | 1.17 | 1.18 | -0.03 | 0.799 | 0.745 | 113.27 | 15.7 |
| 15.5 | 0.31 | 0.33 | 0.24 | 0.10 | 1.41 | 1.53 | 1.10 | -0.03 | 0.914 | 0.737 | 115.82 | 13.1 |
| 16.0 | 0.28 | 0.22 | 0.20 | -0.06 | 0.98 | 1.00 | 0.94 | 0.04 | 0.785 | 0.619 | 100.35 | 12.0 |
| 16.5 | 0.45 | 0.39 | 0.37 | 0.01 | 1.32 | 1.29 | 1.11 | 0.04 | 0.925 | 0.671 | 112.23 | 11.0 |
| 17.0 | 0.61 | 0.51 | 0.73 | -0.05 | 1.04 | 0.94 | 0.94 | 0.04 | 0.941 | 0.518 | 89.26 | 6.8 |
| 17.5 | 0.13 | 0.22 | 0.32 | 0.04 | 1.29 | 1.08 | 1.15 | 0.00 | 0.842 | 0.697 | 123.65 | 13.2 |
| 18.0 | 0.34 | 0.51 | 0.49 | -0.06 | 1.05 | 1.08 | 1.20 | -0.02 | 0.906 | 0.611 | 111.56 | 9.7 |
| 18.5 | 0.32 | 0.46 | 0.39 | -0.01 | 1.12 | 1.15 | 1.15 | -0.04 | 0.893 | 0.638 | 119.63 | 10.5 |
| 19.0 | 0.38 | 0.29 | 0.31 | -0.05 | 1.07 | 1.10 | 1.08 | -0.05 | 0.855 | 0.635 | 122.28 | 11.1 |
| 19.5 | 0.33 | 0.23 | 0.27 | 0.03 | 1.22 | 1.31 | 1.32 | -0.02 | 0.892 | 0.721 | 142.57 | 13.0 |
| 20.0 | 0.09 | 0.06 | 0.04 | -0.09 | 1.07 | 0.90 | 0.98 | -0.01 | 0.724 | 0.678 | 137.48 | 15.7 |
| 20.5 | -0.07 | -0.01 | -0.04 | -0.02 | 0.98 | 0.93 | 0.96 | -0.11 | 0.676 | 0.706 | 146.63 | 18.3 |
| 21.0 | -0.06 | -0.01 | -0.09 | 0.02 | 0.90 | 0.81 | 0.84 | -0.05 | 0.632 | 0.673 | 143.33 | 18.9 |
| 21.5 | -0.11 | -0.06 | -0.07 | 0.02 | 0.80 | 0.77 | 0.76 | -0.04 | 0.592 | 0.657 | 143.17 | 20.2 |
| 22.0 | 0.04 | 0.05 | 0.01 | 0.01 | 0.56 | 0.61 | 0.57 | -0.02 | 0.553 | 0.524 | 116.78 | 17.7 |
| 22.5 | 0.07 | 0.05 | 0.05 | -0.01 | 0.56 | 0.59 | 0.55 | -0.01 | 0.559 | 0.506 | 115.40 | 16.8 |
| 23.0 | 0.16 | 0.14 | 0.15 | 0.00 | 0.54 | 0.48 | 0.49 | -0.01 | 0.580 | 0.436 | 101.60 | 13.7 |
| 23.5 | 0.10 | 0.10 | 0.12 | -0.01 | 0.48 | 0.52 | 0.47 | -0.03 | 0.551 | 0.444 | 105.68 | 15.3 |
| 24.0 | 0.16 | 0.15 | 0.15 | 0.01 | 0.44 | 0.46 | 0.43 | -0.01 | 0.556 | 0.397 | 96.63 | 13.7 |
| 24.5 | 0.22 | 0.21 | 0.19 | 0.00 | 0.42 | 0.42 | 0.42 | -0.04 | 0.579 | 0.363 | 90.12 | 11.8 |

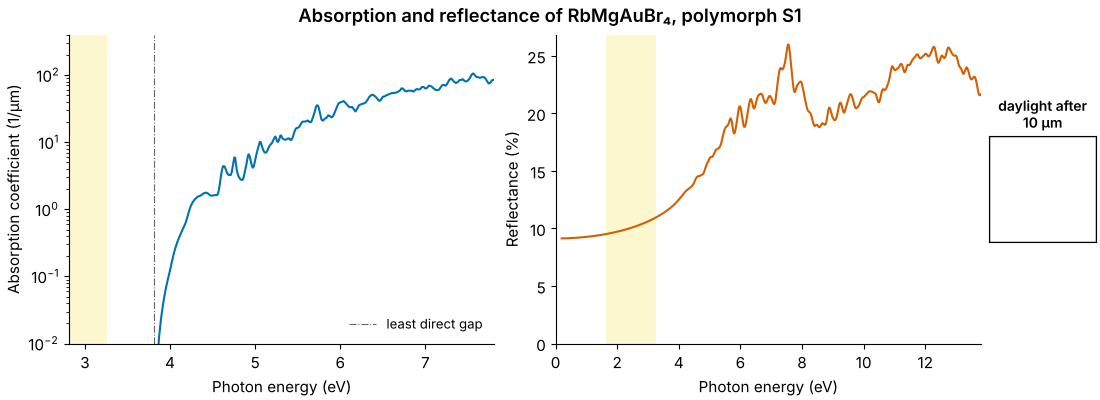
The absorption coefficient of the mean permittivity (left), and the reflectance face on as a mean over polarisations, smoothed by 0.05 eV (middle), moved up by 0.72 eV to HSE06's gap. Yellow marks the visible range. The square is the colour of daylight after 10 µm of the crystal, with no loss to reflection.

Daylight that has passed 10 µm of the crystal has the CIELAB coordinates L* 100, a* 0, b* 0, which is colourless. With no shift it has L* 100, a* 0, b* 0, which is colourless. Daylight and the eye are the CIE's standards, D65 and the observer of 1931. Excitons, which are left out, absorb below the gap, and so could colour it.

These are the most prominent peaks of the mean ε₂ between bands below 14 eV, after smoothing by 0.1 eV. The shares are those of the transitions within 0.25 eV of each, by the shells on which they start and end.

| Energy (eV) | ε₂ | Largest shares |
| --- | --- | --- |
| 7.50 | 4.98 | Br p → Br p 16% and Au d → Br p 9% |

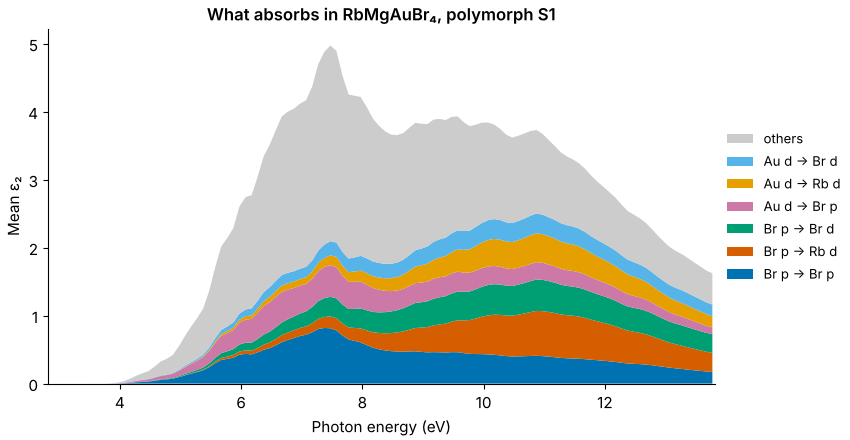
The mean ε₂, moved up by 0.72 eV to HSE06's gap, smoothed by 0.1 eV and split by the shells on which its transitions start and end. The shares are those at the coarser mesh's points, by the states' weights in the atoms' spheres.

#### Energy loss and films

A fast electron loses energy in proportion to −Im(1/ε), which peaks at a plasmon, where ε₁ passes through zero. A peak at which ε₁ stays far from zero comes from transitions between bands, and the main plasmon can lie above the range shown. Local fields, which are left out, move such peaks, and transitions above 30 eV count here only by their static part. The curve is highest near the end of its range, and isn't reliable there, since local fields can damp such a rise strongly and the calculated bands are running out.

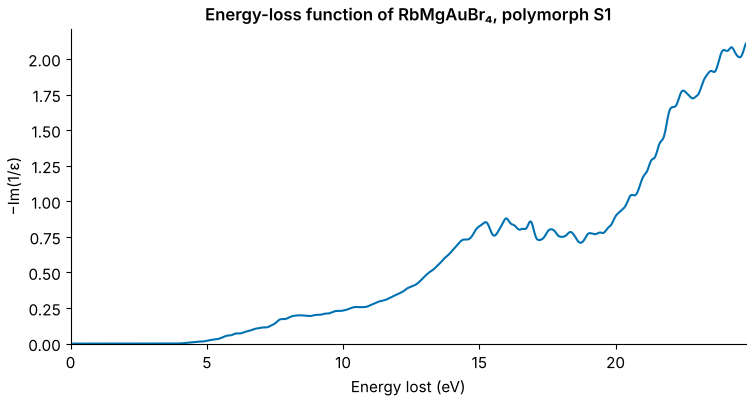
The loss function of the mean permittivity, as fast electrons would see it at small angles, moved up by 0.72 eV to HSE06's gap, smoothed by 0.1 eV.

A free-standing film of thickness d passes the share |(1 − r²) e^(iδ) / (1 − r² e^(2iδ))|² of the light, with r = (√ε − 1)/(√ε + 1) and δ = 2π √ε d/λ. The table gives it in %, for the mean permittivity.

| Wavelength (nm) | 50 nm | 200 nm | 1000 nm |
| --- | --- | --- | --- |
| 193 | 6.9 | 0.0 | 0.0 |
| 248 | 69.5 | 25.1 | 0.3 |
| 355 | 64.5 | 75.4 | 68.2 |
| 405 | 65.1 | 98.6 | 77.8 |
| 486 | 68.8 | 68.4 | 99.4 |
| 589 | 74.1 | 76.2 | 67.5 |
| 656 | 77.2 | 90.1 | 85.8 |
| 1064 | 88.8 | 77.6 | 69.0 |
| 1550 | 94.2 | 69.1 | 70.5 |
| 2500 | 97.6 | 77.5 | 69.2 |

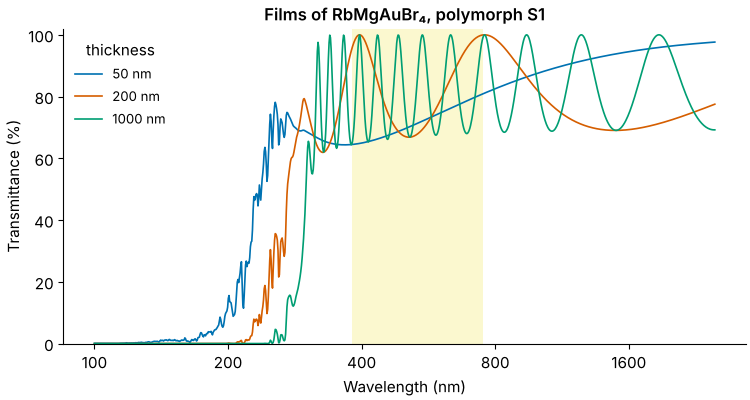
The transmittance of free-standing films of fine grains, with their interference fringes, moved up by 0.72 eV to HSE06's gap. Yellow marks the visible range.

#### Refractive index

Under the gap the principal indices are the roots of the tensor's eigenvalues, and the birefringence is the greatest less the least. The lattice's part, which lowers the index in the infrared, is left out.

| Wavelength (nm) | Least | Middle | Greatest | Mean | Birefringence |
| --- | --- | --- | --- | --- | --- |
| 355 | 1.927 | 2.023 | 2.093 | 2.015 | 0.167 |
| 405 | 1.892 | 1.978 | 2.044 | 1.971 | 0.152 |
| 486 | 1.862 | 1.939 | 2.002 | 1.934 | 0.140 |
| 589 | 1.842 | 1.915 | 1.974 | 1.911 | 0.132 |
| 656 | 1.835 | 1.905 | 1.964 | 1.901 | 0.129 |
| 1064 | 1.816 | 1.883 | 1.938 | 1.879 | 0.122 |
| 1550 | 1.810 | 1.876 | 1.930 | 1.872 | 0.120 |
| 2500 | 1.807 | 1.872 | 1.926 | 1.868 | 0.119 |
| 5000 | 1.806 | 1.870 | 1.924 | 1.867 | 0.118 |

The Abbe number is (n₅₈₉ − 1)/(n₄₈₆ − n₆₅₆) = 0.9106/0.03312 = 27. Infrared phonons and excitons, which are missing, would both lower it.

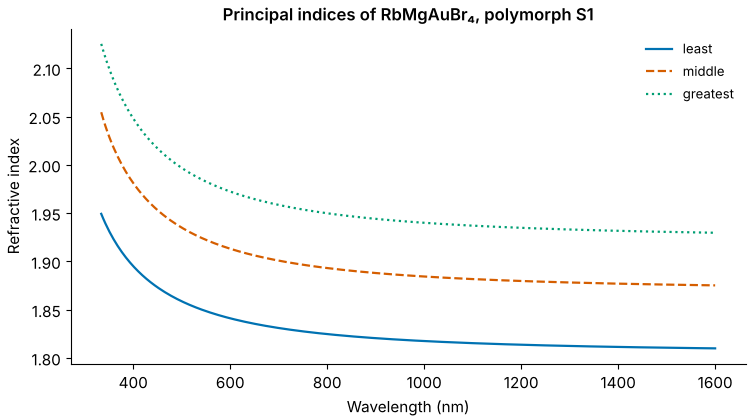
The three principal refractive indices where the crystal doesn't absorb by direct transitions, moved up by 0.72 eV to HSE06's gap. The lattice's part is left out.

Up to 2.86 eV the mean permittivity fits Sellmeier's form n² = 1.8762 + 1.6079 λ²/(λ² − 0.03301), with λ in µm, and misses by 8.2e-05 as a root mean square. From it come the group index, n − λ dn/dλ, and the dispersion of the group velocity, λ³/(2πc²) d²n/dλ². The lattice's part, which turns the dispersion negative in the infrared, is left out.

| Wavelength (nm) | Index | Group index | Dispersion (fs²/mm) |
| --- | --- | --- | --- |
| 486 | 1.935 | 2.092 | 482 |
| 589 | 1.911 | 2.009 | 344 |
| 656 | 1.902 | 1.978 | 291 |
| 1064 | 1.879 | 1.906 | 155 |
| 1550 | 1.873 | 1.885 | 102 |
| 2500 | 1.869 | 1.873 | 61 |

#### Excitons

The band structure's run gave the edges' curvatures along x, y and z, as inverse masses in units of the free electron's: 0.546, 0.399, 0.052 for holes and 1.932, 2.016, 2.110 for electrons. Their means are 0.332 and 2.019, so the reduced mass is μ = 1/(0.332 + 2.019) = 0.425. With the electronic permittivity ε = 3.48, the hydrogen model binds an exciton by 13.606 eV × μ/ε² = 477 meV, at a radius of 0.529 Å × ε/μ = 4.3 Å. That radius is under 8 Å, the least at which the model is trusted here, so the number only says that the exciton is tightly bound.

#### As a solar absorber

A film of thickness d with a mirror behind it absorbs the share 1 − exp(−2αd) of each energy in the standard spectrum AM1.5G (ASTM G173, 1000 W/m²), which gives its short-circuit current J. Its dark current is taken as the emission of a perfect absorber with its gap of 3.8120 eV, without spin–orbit coupling, at 300 K: J₀ = 2πq (kT)³ (x² + 2x + 2) exp(−x)/(h³c²) = 5.51e-58 mA/cm², with q the electron's charge and x the gap over kT. So a weak edge lowers the current, and isn't allowed to raise the open-circuit voltage, V = kT ln(J/J₀ + 1)/q. The efficiency is the greatest power on the diode's curve, J × V × the fill factor, over the sunlight's. All the sunlight above the gap would give 0.1 mA/cm² and 0.2%, which is Shockley and Queisser's limit. Defects, reflection and transport are left out.

| Thickness (nm) | J (mA/cm²) | Share of the light above the gap (%) | V (V) | Fill factor | Efficiency (%) |
| --- | --- | --- | --- | --- | --- |
| 50 | 0.00 | 0 | 3.196 | 0.953 | 0.0 |
| 100 | 0.00 | 1 | 3.214 | 0.953 | 0.0 |
| 200 | 0.00 | 1 | 3.232 | 0.954 | 0.0 |
| 500 | 0.00 | 4 | 3.255 | 0.954 | 0.0 |
| 1000 | 0.00 | 7 | 3.271 | 0.954 | 0.0 |
| 2000 | 0.01 | 12 | 3.286 | 0.954 | 0.0 |
| 5000 | 0.02 | 24 | 3.304 | 0.955 | 0.1 |

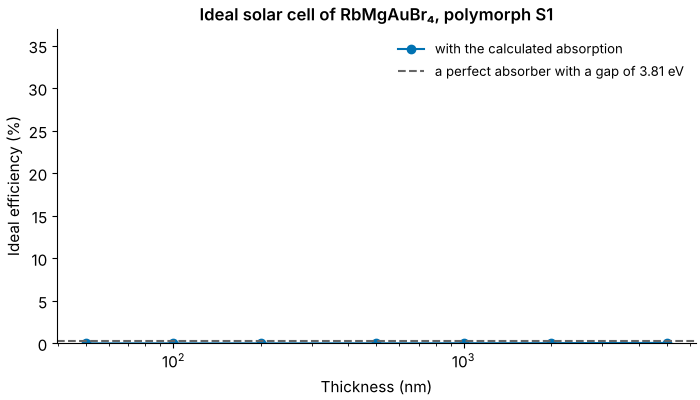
An ideal solar cell's efficiency against the film's thickness, with two passes of the light and a perfect absorber's dark current.

#### Error bars

Each value was found again from the coarser mesh's spectrum, and with the gap raised by its own error bar. Its error bar is the root of the sum of the two changes' squares. That covers the sampling of the Brillouin zone alone. The last column has each value with r²SCAN+rVV10's own gap, and so shows how much it hangs on the functional. Neither covers excitons, local fields or the lattice's motion.

|  | Finer mesh | Coarser mesh | Gap raised by its error bar | ± | With no shift |
| --- | --- | --- | --- | --- | --- |
| Mean electronic permittivity after the shift | 3.484 | 3.484 | 3.482 | 0.002 | 3.705 |
| Least principal permittivity | 3.259 | 3.258 | 3.257 | 0.002 | 3.447 |
| Greatest principal permittivity | 3.699 | 3.697 | 3.697 | 0.002 | 3.950 |
| Mean index at 589 nm | 1.9106 | 1.9104 | 1.9100 | 0.0006 | 1.9854 |
| Birefringence at 589 nm without local fields | 0.1319 | 0.1317 | 0.1317 | 0.0002 | 0.1510 |
| Abbe number | 27.5 | 27.5 | 27.6 | 0.1 | 20.5 |
| Energy at which absorption first reaches 1 per µm (eV) | 4.230 | 4.361 | 4.236 | 0.132 | 3.534 |
| Absorption 0.5 eV above the least direct gap (1/µm) | 1.50 | 0.80 | 1.50 | 0.69 | 1.23 |
| Absorption 1 eV above the least direct gap (1/µm) | 2.98 | 2.92 | 2.99 | 0.06 | 2.51 |
| Ideal solar efficiency of a 500 nm film (%) | 0.01 | 0.01 | 0.01 | 0.00 | 1.15 |
| Ideal solar efficiency of a 2 µm film (%) | 0.03 | 0.02 | 0.03 | 0.01 | 1.99 |
| Solar limit of a perfect absorber with the same gap (%) | 0.23 | 0.23 | 0.22 | 0.01 | 3.60 |
| Reflectance at 589 nm (%) | 9.79 | 9.79 | 9.78 | 0.01 | 10.90 |

The error bar of HSE06's gaps is the 0.0062 eV between its two meshes, and covers the mesh alone.

#### Limits

The shift rests on HSE06. Another hybrid can give another gap, which the error bars don't cover.

The exciton's radius is too small for the hydrogen model, so its binding is only a rough size.

Local fields differ between the axes, so they can change the birefringence by far more than its error bar here. A self-consistent response to a field includes them, and this spectrum doesn't.



Further known sources of error: the limited number of empty bands.

## Carrier masses of RbMgAuBr4 (S1)

The bands are VASP's, in r²SCAN, with a Hubbard U where the polymorph has one.

The values are those of state S1, which stands for the polymorph.

### The bands

The cell, in Å, is the one relaxed in r²SCAN+rVV10, with 28 atoms. Tensors below are in its Cartesian frame, directions in square brackets are the nearest short multiples of its vectors, within 8°, and k-points are fractions of its reciprocal vectors.

```
    0.0000    -6.8037     0.0000
   -9.7583     0.0000    -0.0048
    3.5449     0.0000   -12.6206
```

The density was found in r²SCAN without spin–orbit coupling, in VASP, with plane waves to 500 eV on a 4×3×2 mesh. rVV10, which serves the forces, is left out. The last run stopped on the change in energy, with the density's residual still at 0.054.

VASP printed these iterations, with the energy, its change and the residuals:

```
       N       E                     dE             d eps       ncg     rms          rms(c)
DAV:   1    -0.530490003175E+03   -0.53049E+03   -0.58017E+00  5310   0.266E+01    0.118E+01
DAV:   2    -0.530478563057E+03    0.11440E-01   -0.12879E+00  5463   0.555E+00    0.690E+00
DAV:   3    -0.530380111222E+03    0.98452E-01   -0.22130E-01  6435   0.519E+00    0.121E+00
DAV:   4    -0.530382511999E+03   -0.24008E-02   -0.19876E-01  5607   0.141E+00    0.101E+00
DAV:   5    -0.530378632749E+03    0.38793E-02   -0.23679E-02  6696   0.858E-01    0.124E+00
DAV:   6    -0.530379038057E+03   -0.40531E-03   -0.24208E-03  6408   0.257E-01    0.143E+00
DAV:   7    -0.530374381508E+03    0.46565E-02   -0.24342E-03  5472   0.361E-01    0.117E+00
DAV:   8    -0.530371046202E+03    0.33353E-02   -0.96847E-03  5589   0.552E-01    0.602E-01
DAV:   9    -0.530371177638E+03   -0.13144E-03   -0.37248E-03  5454   0.233E-01    0.514E-01
DAV:  10    -0.530371196450E+03   -0.18813E-04   -0.89936E-04  4851   0.145E-01    0.568E-01
DAV:  11    -0.530371133538E+03    0.62913E-04   -0.66396E-05  2655   0.813E-02    0.556E-01
DAV:  12    -0.530371132964E+03    0.57323E-06   -0.26474E-04  3564   0.770E-02    0.555E-01
DAV:  13    -0.530371139939E+03   -0.69744E-05   -0.80425E-05  2745   0.761E-02    0.545E-01
DAV:  14    -0.530371140856E+03   -0.91672E-06   -0.40382E-05  2286   0.561E-02
   1 F= -.53037114E+03 E0= -.53037114E+03  d E =-.629676E-64
```

Transport needs the bands' slopes within a few kT of each edge, which a uniform mesh smooths over where a valley is narrow. So the levels were found on a 6×6×4 mesh, and its spacing was then halved, up to three times, wherever a band bends sharply near an edge. That gave 90 distinct k-points, 56 of them on the uniform mesh. 13 valence and 4 conduction bands come within 1.2 eV of the edges, and BoltzTraP2 fitted each by a Fourier series that reaches 104 Å in real space. The density, the levels and the fit took 1714 s on 60 CPUs (Intel Xeon).

These are the levels in eV that VASP returned at those k-points, beginning with the nearest to either edge. V1 is the highest valence level and C1 the lowest conduction level.

| k | V3 | V2 | V1 | C1 | C2 | C3 |
| --- | --- | --- | --- | --- | --- | --- |
| (0, 0, 0) | 0.2808 | 0.4889 | 0.7764 | 3.9103 | 4.7481 | 4.7786 |
| (0, 0, 0.125) | 0.2915 | 0.4904 | 0.7757 | 3.9405 | 4.7472 | 4.7670 |
| (0, 0, 0.25) | 0.3132 | 0.4931 | 0.7740 | 4.0240 | 4.7216 | 4.7477 |
| (0, 0, 0.375) | 0.3350 | 0.4940 | 0.7723 | 4.1346 | 4.6382 | 4.7482 |
| (0, 0.083, 0.125) | 0.2817 | 0.5036 | 0.7722 | 3.9898 | 4.7420 | 4.7555 |
| (0, 0, 0.5) | 0.3443 | 0.4938 | 0.7716 | 4.1988 | 4.5806 | 4.7490 |
| (0, 0.083, 0) | 0.2772 | 0.4945 | 0.7711 | 3.9356 | 4.7405 | 4.7777 |
| (0, 0.083, 0.25) | 0.3004 | 0.5078 | 0.7711 | 4.0871 | 4.6948 | 4.7437 |
| (0, 0.083, −0.125) | 0.2926 | 0.4863 | 0.7683 | 3.9387 | 4.7354 | 4.7771 |
| (0.083, 0, 0.375) | 0.3345 | 0.5005 | 0.7679 | 4.1665 | 4.6538 | 4.7426 |
| (0.083, 0, 0) | 0.2859 | 0.4932 | 0.7678 | 3.9541 | 4.7360 | 4.7765 |
| (0.083, 0, 0.125) | 0.2990 | 0.4949 | 0.7678 | 3.9829 | 4.7363 | 4.7664 |
| (0.083, 0, 0.25) | 0.3183 | 0.4982 | 0.7678 | 4.0623 | 4.7253 | 4.7406 |
| (0, 0.083, −0.25) | 0.3181 | 0.4835 | 0.7655 | 3.9991 | 4.7302 | 4.7510 |
| (0.083, 0.083, 0.25) | 0.3106 | 0.5110 | 0.7649 | 4.1217 | 4.7005 | 4.7392 |
| (0, 0.083, −0.375) | 0.3373 | 0.4870 | 0.7643 | 4.1007 | 4.6838 | 4.7313 |
| (0.083, 0.083, 0.125) | 0.2916 | 0.5067 | 0.7643 | 4.0296 | 4.7307 | 4.7580 |
| (0.083, 0.083, 0) | 0.2834 | 0.4984 | 0.7627 | 3.9779 | 4.7287 | 4.7766 |
| (0.083, 0.083, −0.125) | 0.2983 | 0.4916 | 0.7609 | 3.9810 | 4.7245 | 4.7759 |
| (0.083, 0.083, −0.375) | 0.3346 | 0.4946 | 0.7604 | 4.1348 | 4.6940 | 4.7258 |
| (0.083, 0.083, −0.25) | 0.3194 | 0.4903 | 0.7598 | 4.0386 | 4.7218 | 4.7530 |
| (0.167, 0, 0.5) | 0.3318 | 0.5208 | 0.7583 | 4.3009 | 4.6530 | 4.7332 |
| (0, 0.167, 0.125) | 0.2689 | 0.5204 | 0.7581 | 4.0768 | 4.7201 | 4.7439 |
| (0, 0.167, 0.25) | 0.2856 | 0.5226 | 0.7570 | 4.1735 | 4.6818 | 4.7154 |
| (0, 0.167, 0) | 0.2670 | 0.5094 | 0.7557 | 4.0064 | 4.7183 | 4.7753 |
| (0.167, 0, 0.25) | 0.3240 | 0.5141 | 0.7525 | 4.1665 | 4.7168 | 4.7366 |
| (0, 0.167, −0.125) | 0.2792 | 0.4953 | 0.7511 | 3.9849 | 4.7103 | 4.7831 |
| (0.083, 0.167, 0.125) | 0.2815 | 0.5221 | 0.7509 | 4.1115 | 4.7082 | 4.7513 |
| (0, 0.167, 0.5) | 0.3280 | 0.5008 | 0.7481 | 4.1984 | 4.6567 | 4.7001 |
| (0.083, 0.167, 0) | 0.2749 | 0.5123 | 0.7481 | 4.0448 | 4.7077 | 4.7762 |
| (0.167, 0, 0) | 0.2979 | 0.5070 | 0.7470 | 4.0732 | 4.7058 | 4.7688 |
| (0, 0.167, −0.25) | 0.3079 | 0.4865 | 0.7469 | 4.0186 | 4.6997 | 4.7715 |
| (0, 0.167, −0.375) | 0.3273 | 0.4889 | 0.7456 | 4.0997 | 4.6919 | 4.7322 |
| (0.083, 0.167, −0.125) | 0.2859 | 0.5002 | 0.7446 | 4.0244 | 4.7005 | 4.7826 |
| (0.083, 0.167, −0.375) | 0.3253 | 0.4962 | 0.7425 | 4.1337 | 4.6871 | 4.7378 |
| (0.083, 0.167, −0.25) | 0.3079 | 0.4935 | 0.7422 | 4.0567 | 4.6920 | 4.7723 |
| (0.167, 0.167, 0.5) | 0.3294 | 0.5215 | 0.7385 | 4.3023 | 4.6767 | 4.7155 |
| (0.167, 0.167, 0.25) | 0.3213 | 0.5303 | 0.7373 | 4.2827 | 4.6809 | 4.7332 |
| (0, 0.25, 0) | 0.2526 | 0.5293 | 0.7325 | 4.1096 | 4.6799 | 4.7741 |
| (0.167, 0.167, −0.25) | 0.3067 | 0.5124 | 0.7302 | 4.1606 | 4.6742 | 4.7716 |
| (0.167, 0.167, 0) | 0.2938 | 0.5215 | 0.7293 | 4.1494 | 4.6840 | 4.7731 |
| (0, 0.25, −0.125) | 0.2593 | 0.5150 | 0.7266 | 4.0703 | 4.6733 | 4.7859 |
| (0.083, 0.25, 0) | 0.2632 | 0.5307 | 0.7261 | 4.1419 | 4.6722 | 4.7766 |
| (0.333, 0, 0.5) | 0.3125 | 0.5865 | 0.7243 | 4.5207 | 4.7018 | 4.7316 |
| (0.083, 0.25, −0.125) | 0.2691 | 0.5186 | 0.7212 | 4.1047 | 4.6661 | 4.7863 |
| (0, 0.25, −0.25) | 0.2845 | 0.5034 | 0.7210 | 4.0790 | 4.6583 | 4.7831 |
| (0, 0.25, −0.375) | 0.3058 | 0.5023 | 0.7189 | 4.1350 | 4.6433 | 4.7631 |
| (0.083, 0.25, −0.25) | 0.2858 | 0.5092 | 0.7173 | 4.1132 | 4.6529 | 4.7838 |
| (0.083, 0.25, −0.375) | 0.3059 | 0.5085 | 0.7168 | 4.1664 | 4.6405 | 4.7660 |
| (0.333, 0, 0.25) | 0.3189 | 0.5771 | 0.7138 | 4.4592 | 4.6918 | 4.7191 |
| (0.333, 0.167, 0.5) | 0.3195 | 0.5765 | 0.7088 | 4.5214 | 4.6914 | 4.7434 |
| (0, 0.333, 0) | 0.2374 | 0.5505 | 0.7052 | 4.2279 | 4.6231 | 4.7770 |
| (0, 0.333, 0.25) | 0.2579 | 0.5505 | 0.7040 | 4.3474 | 4.5809 | 4.7266 |
| (0.333, 0, 0) | 0.3166 | 0.5669 | 0.7029 | 4.4105 | 4.6596 | 4.7216 |
| (0.333, 0.167, −0.25) | 0.3063 | 0.5718 | 0.6980 | 4.4547 | 4.6621 | 4.7394 |
| (0.333, 0.167, 0.25) | 0.3350 | 0.5696 | 0.6968 | 4.5138 | 4.6794 | 4.7467 |
| (0.167, 0.333, 0.25) | 0.3050 | 0.5477 | 0.6938 | 4.4132 | 4.5916 | 4.7563 |
| (0, 0.333, −0.25) | 0.2584 | 0.5284 | 0.6919 | 4.1693 | 4.6086 | 4.7878 |
| (0, 0.333, 0.5) | 0.2870 | 0.5294 | 0.6906 | 4.2659 | 4.5690 | 4.7585 |
| (0.167, 0.333, 0.5) | 0.3010 | 0.5420 | 0.6878 | 4.3516 | 4.5838 | 4.7714 |
| (0.167, 0.333, 0) | 0.2837 | 0.5495 | 0.6873 | 4.3226 | 4.6162 | 4.7850 |
| (0.333, 0.167, 0) | 0.3257 | 0.5640 | 0.6855 | 4.4487 | 4.6564 | 4.7358 |
| (0.167, 0.333, −0.25) | 0.2734 | 0.5430 | 0.6819 | 4.2761 | 4.6051 | 4.7889 |
| (0, 0.5, 0) | 0.2211 | 0.5771 | 0.6697 | 4.4392 | 4.4695 | 4.7852 |
| (0.333, 0.333, 0.5) | 0.3072 | 0.5711 | 0.6673 | 4.5326 | 4.6589 | 4.7662 |
| (0.5, 0, 0.5) | 0.3012 | 0.6648 | 0.6648 | 4.6586 | 4.6586 | 4.8607 |
| (0.167, 0.5, 0) | 0.2799 | 0.5655 | 0.6606 | 4.4858 | 4.5021 | 4.7948 |
| (0.333, 0.333, 0.25) | 0.3357 | 0.5579 | 0.6606 | 4.5663 | 4.6510 | 4.7803 |
| (0, 0.5, 0.25) | 0.2399 | 0.5685 | 0.6580 | 4.3843 | 4.4890 | 4.7790 |
| (0.5, 0, 0.25) | 0.3092 | 0.6566 | 0.6566 | 4.6435 | 4.6435 | 4.8276 |
| (0.167, 0.5, 0.25) | 0.2797 | 0.5670 | 0.6548 | 4.4385 | 4.5216 | 4.7874 |
| (0.333, 0.333, −0.25) | 0.2978 | 0.5723 | 0.6545 | 4.5038 | 4.6421 | 4.7615 |
| (0.5, 0.167, 0.5) | 0.2981 | 0.6495 | 0.6495 | 4.6647 | 4.6647 | 4.8576 |
| (0.5, 0, 0) | 0.3188 | 0.6480 | 0.6480 | 4.6276 | 4.6276 | 4.7994 |
| (0.333, 0.333, 0) | 0.3338 | 0.5584 | 0.6476 | 4.5308 | 4.6409 | 4.7752 |
| (0, 0.5, 0.5) | 0.2500 | 0.5594 | 0.6470 | 4.3778 | 4.4446 | 4.7830 |
| (0.167, 0.5, 0.5) | 0.2625 | 0.5721 | 0.6459 | 4.4250 | 4.4981 | 4.7893 |
| (0.5, 0.167, −0.25) | 0.3026 | 0.6443 | 0.6443 | 4.6430 | 4.6430 | 4.8206 |
| (0.5, 0.167, 0.25) | 0.3134 | 0.6381 | 0.6381 | 4.6605 | 4.6605 | 4.8535 |
| (0.5, 0.167, 0) | 0.3187 | 0.6323 | 0.6323 | 4.6393 | 4.6393 | 4.8166 |
| (0.333, 0.5, 0.5) | 0.2714 | 0.5882 | 0.6306 | 4.5411 | 4.6427 | 4.7729 |
| (0.333, 0.5, 0.25) | 0.3173 | 0.5699 | 0.6304 | 4.5636 | 4.6319 | 4.7827 |
| (0.333, 0.5, 0) | 0.3374 | 0.5552 | 0.6271 | 4.5926 | 4.6118 | 4.8001 |
| (0.5, 0.333, 0.5) | 0.2914 | 0.6179 | 0.6179 | 4.6712 | 4.6712 | 4.8536 |
| (0.5, 0.333, −0.25) | 0.3002 | 0.6120 | 0.6120 | 4.6570 | 4.6570 | 4.8389 |
| (0.5, 0.333, 0.25) | 0.3135 | 0.6047 | 0.6047 | 4.6815 | 4.6815 | 4.8718 |
| (0.5, 0.5, 0.5) | 0.2856 | 0.6016 | 0.6016 | 4.6712 | 4.6712 | 4.8533 |
| (0.5, 0.333, 0) | 0.3200 | 0.5987 | 0.5987 | 4.6680 | 4.6680 | 4.8545 |
| (0.5, 0.5, 0.25) | 0.3073 | 0.5907 | 0.5907 | 4.6786 | 4.6786 | 4.8638 |
| (0.5, 0.5, 0) | 0.3218 | 0.5806 | 0.5806 | 4.6855 | 4.6855 | 4.8749 |

BoltzTraP2 returned 0.7764 eV for the valence band's top and 3.9103 eV for the conduction band's bottom. Their difference is a gap of 3.134 eV, against 3.089 eV in the run that relaxed the cell, which had rVV10 and other settings. A semilocal gap is too narrow, and a hybrid functional widens it by mixing in exact exchange. In separate runs in our DFT code, the dielectric-dependent hybrid of r²SCAN made this state's gap 1.977 eV wider than r²SCAN did, so for transport the two sides were moved that much further apart. That matters only for carriers that heat excites across it, and leaves the masses as they are.

A series can swing between its points, so 32 further k-points beside the edges were calculated and kept out of the fit:

| k | V1 calculated | V1 fitted | C1 calculated | C1 fitted |
| --- | --- | --- | --- | --- |
| (−0.005, 0.007, 0.018) | 0.7763 | 0.7763 | 3.9116 | 3.9116 |
| (0.026, −0.019, 0.013) | 0.7752 | 0.7752 | 3.9157 | 3.9157 |
| (0.016, 0.047, −0.048) | 0.7738 | 0.7738 | 3.9187 | 3.9187 |
| (0.068, −0.038, −0.088) | 0.7699 | 0.7700 | 3.9678 | 3.9678 |
| (−0.005, 0.007, 0.268) | 0.7739 | 0.7739 | 4.0433 | 4.0433 |
| (0.026, −0.019, 0.263) | 0.7722 | 0.7723 | 4.0291 | 4.0291 |
| (0.016, 0.047, 0.202) | 0.7742 | 0.7742 | 4.0176 | 4.0176 |
| (0.068, −0.038, 0.162) | 0.7680 | 0.7681 | 3.9783 | 3.9783 |
| (−0.005, 0.007, −0.482) | 0.7715 | 0.7715 | 4.1965 | 4.1965 |
| (0.026, −0.019, −0.487) | 0.7709 | 0.7710 | 4.2021 | 4.2004 |
| (0.016, 0.047, 0.452) | 0.7701 | 0.7701 | 4.2019 | 4.1988 |
| (0.068, −0.038, 0.412) | 0.7674 | 0.7674 | 4.1683 | 4.1678 |
| (−0.005, 0.174, 0.018) | 0.7545 | 0.7545 | 4.0219 | 4.0220 |
| (0.026, 0.148, 0.013) | 0.7595 | 0.7596 | 3.9958 | 3.9956 |
| (0.016, 0.214, −0.048) | 0.7412 | 0.7412 | 4.0451 | 4.0459 |
| (0.068, 0.129, −0.088) | 0.7562 | 0.7563 | 3.9834 | 3.9832 |
| (−0.005, 0.174, 0.268) | 0.7548 | 0.7549 | 4.1945 | 4.1932 |
| (0.026, 0.148, 0.263) | 0.7602 | 0.7602 | 4.1663 | 4.1656 |
| (0.016, 0.214, 0.202) | 0.7454 | 0.7456 | 4.1938 | 4.1946 |
| (0.068, 0.129, 0.162) | 0.7608 | 0.7609 | 4.0846 | 4.0847 |
| (−0.005, 0.174, −0.232) | 0.7454 | 0.7454 | 4.0148 | 4.0149 |
| (0.026, 0.148, −0.237) | 0.7517 | 0.7517 | 4.0077 | 4.0076 |
| (0.016, 0.214, −0.298) | 0.7316 | 0.7316 | 4.0704 | 4.0705 |
| (0.068, 0.129, −0.338) | 0.7526 | 0.7527 | 4.0898 | 4.0894 |
| (0.162, 0.007, 0.018) | 0.7483 | 0.7482 | 4.0657 | 4.0657 |
| (0.193, −0.019, 0.013) | 0.7393 | 0.7406 | 4.1223 | 4.1218 |
| (0.183, 0.047, −0.048) | 0.7410 | 0.7417 | 4.1078 | 4.1076 |
| (0.235, −0.038, −0.088) | 0.7286 | 0.7323 | 4.2252 | 4.2235 |
| (0.162, 0.007, −0.482) | 0.7589 | 0.7588 | 4.2938 | 4.2936 |
| (0.193, −0.019, −0.487) | 0.7540 | 0.7550 | 4.3324 | 4.3326 |
| (0.183, 0.047, 0.452) | 0.7543 | 0.7548 | 4.3213 | 4.3205 |
| (0.235, −0.038, 0.412) | 0.7443 | 0.7474 | 4.3586 | 4.3591 |

Over all the bands, weighted by how near each level is to its edge, the root mean square miss is 0.8 meV. The series doesn't overshoot the calculated edges.

### Valleys and band edges

A valley is a minimum of a band's distance from the gap. Minima with a barrier of under 15 meV between them count as one valley, which is placed at a point of symmetry if it holds one, and its depth is that of its lowest point. These lie within 0.3 eV of their edge. Copies are those that symmetry makes, less any that are joined in that way, and more copies or bands hold more carriers at the same energy.

| Carriers | k | Depth (eV) | Copies | Bands |
| --- | --- | --- | --- | --- |
| holes | (0, 0, 0) | 0.000 | 1 | 1 |
| holes | (0.5, 0, 0.5) | 0.112 | 1 | 1 |
| electrons | (0, 0, 0) | 0.000 | 1 | 1 |

The highest valence band is 0.20 eV wide among the calculated points, and the lowest conduction band 0.78 eV.

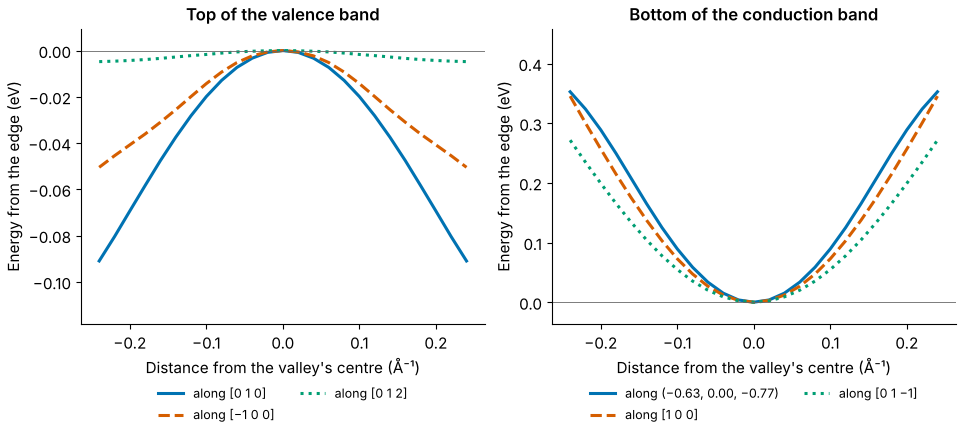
The interpolated bands of RbMgAuBr4 (S1) near each edge, in r²SCAN, along the three principal axes of that side's conductivity. Thick lines are the band at the edge, and thin ones any of the next three that come into view. The two panels have their own scales.

The band at the holes' edge, in eV from that edge, through k = (0, 0, 0):

| Distance (Å⁻¹) | Along [0 1 0] | Along [−1 0 0] | Along [0 1 2] |
| --- | --- | --- | --- |
| −0.24 | −0.0910 | −0.0505 | −0.0048 |
| −0.22 | −0.0805 | −0.0455 | −0.0046 |
| −0.20 | −0.0694 | −0.0408 | −0.0043 |
| −0.18 | −0.0584 | −0.0361 | −0.0039 |
| −0.16 | −0.0476 | −0.0310 | −0.0034 |
| −0.14 | −0.0375 | −0.0256 | −0.0028 |
| −0.12 | −0.0282 | −0.0199 | −0.0022 |
| −0.10 | −0.0199 | −0.0143 | −0.0017 |
| −0.08 | −0.0129 | −0.0093 | −0.0011 |
| −0.06 | −0.0073 | −0.0052 | −0.0006 |
| −0.04 | −0.0033 | −0.0023 | −0.0003 |
| −0.02 | −0.0008 | −0.0006 | −0.0001 |
| 0.00 | 0.0000 | 0.0000 | 0.0000 |
| 0.02 | −0.0008 | −0.0006 | −0.0001 |
| 0.04 | −0.0033 | −0.0023 | −0.0003 |
| 0.06 | −0.0073 | −0.0052 | −0.0006 |
| 0.08 | −0.0129 | −0.0093 | −0.0011 |
| 0.10 | −0.0199 | −0.0143 | −0.0017 |
| 0.12 | −0.0282 | −0.0199 | −0.0022 |
| 0.14 | −0.0375 | −0.0256 | −0.0028 |
| 0.16 | −0.0476 | −0.0310 | −0.0034 |
| 0.18 | −0.0584 | −0.0361 | −0.0039 |
| 0.20 | −0.0694 | −0.0408 | −0.0043 |
| 0.22 | −0.0805 | −0.0455 | −0.0046 |
| 0.24 | −0.0910 | −0.0505 | −0.0048 |

Its rise is its mean move away from the gap at ±0.04 Å⁻¹, and a parabola has m/mₑ = 3.81 eV Å² × k² over that rise. These masses are the fitted series' at this one point, and the next section's average over all the warm carriers. A rise that is smaller than the fit's miss of 0.8 meV gives only a rough one.

| Along | Rise (meV) | Mass (mₑ) |
| --- | --- | --- |
| [0 1 0] | 3.30 | 1.8 |
| [−1 0 0] | 2.30 | 2.7 |
| [0 1 2] | 0.30 | 20 |

The band at the electrons' edge, in eV from that edge, through k = (0, 0, 0):

| Distance (Å⁻¹) | Along (−0.63, 0.00, −0.77) | Along [1 0 0] | Along [0 1 −1] |
| --- | --- | --- | --- |
| −0.24 | 0.3527 | 0.3454 | 0.2716 |
| −0.22 | 0.3238 | 0.3005 | 0.2348 |
| −0.20 | 0.2889 | 0.2568 | 0.1993 |
| −0.18 | 0.2493 | 0.2146 | 0.1654 |
| −0.16 | 0.2071 | 0.1746 | 0.1336 |
| −0.14 | 0.1649 | 0.1372 | 0.1042 |
| −0.12 | 0.1251 | 0.1030 | 0.0778 |
| −0.10 | 0.0894 | 0.0728 | 0.0548 |
| −0.08 | 0.0586 | 0.0473 | 0.0354 |
| −0.06 | 0.0336 | 0.0268 | 0.0201 |
| −0.04 | 0.0152 | 0.0120 | 0.0090 |
| −0.02 | 0.0038 | 0.0030 | 0.0023 |
| 0.00 | 0.0000 | 0.0000 | 0.0000 |
| 0.02 | 0.0038 | 0.0030 | 0.0023 |
| 0.04 | 0.0152 | 0.0120 | 0.0090 |
| 0.06 | 0.0336 | 0.0268 | 0.0201 |
| 0.08 | 0.0586 | 0.0473 | 0.0354 |
| 0.10 | 0.0894 | 0.0728 | 0.0548 |
| 0.12 | 0.1251 | 0.1030 | 0.0778 |
| 0.14 | 0.1649 | 0.1372 | 0.1042 |
| 0.16 | 0.2071 | 0.1746 | 0.1336 |
| 0.18 | 0.2493 | 0.2146 | 0.1654 |
| 0.20 | 0.2889 | 0.2568 | 0.1993 |
| 0.22 | 0.3238 | 0.3005 | 0.2348 |
| 0.24 | 0.3527 | 0.3454 | 0.2716 |

Its rises and masses are found in the same way.

| Along | Rise (meV) | Mass (mₑ) |
| --- | --- | --- |
| (−0.63, 0.00, −0.77) | 15.20 | 0.40 |
| [1 0 0] | 12.00 | 0.51 |
| [0 1 −1] | 9.00 | 0.68 |

### Effective masses

The mass that counts for conduction averages over every valley and band that the carriers occupy. With one time τ between collisions, σ = ne²τ/m, so the calculated σ/τ and n give the tensor 1/m without any knowledge of τ.

For holes at 300 K, BoltzTraP2 returned these densities and conductivities, with σ/τ in 10¹⁶ S/(m s):

| Fermi level into the band (eV) | Holes per cm³ | xx | xy | xz | yy | yz | zz |
| --- | --- | --- | --- | --- | --- | --- | --- |
| −0.260 | 1.15×10¹⁶ | 0.0121 | 0.0000 | 0.0000 | 0.0055 | 0.0000 | 0.0005 |
| −0.240 | 2.50×10¹⁶ | 0.0262 | 0.0000 | −0.0001 | 0.0120 | 0.0000 | 0.0011 |
| −0.220 | 5.43×10¹⁶ | 0.0567 | 0.0000 | −0.0002 | 0.0260 | 0.0000 | 0.0023 |
| −0.200 | 1.18×10¹⁷ | 0.1229 | 0.0000 | −0.0004 | 0.0562 | 0.0000 | 0.0050 |
| −0.180 | 2.55×10¹⁷ | 0.2664 | 0.0000 | −0.0009 | 0.1219 | 0.0000 | 0.0109 |
| −0.160 | 5.52×10¹⁷ | 0.5772 | 0.0000 | −0.0019 | 0.2641 | 0.0000 | 0.0237 |
| −0.140 | 1.20×10¹⁸ | 1.2496 | 0.0000 | −0.0042 | 0.5718 | 0.0000 | 0.0513 |
| −0.120 | 2.59×10¹⁸ | 2.7017 | 0.0000 | −0.0091 | 1.2363 | 0.0000 | 0.1110 |
| −0.100 | 5.58×10¹⁸ | 5.8240 | 0.0000 | −0.0194 | 2.6654 | 0.0000 | 0.2395 |
| −0.080 | 1.20×10¹⁹ | 12.4757 | 0.0000 | −0.0411 | 5.7114 | 0.0000 | 0.5139 |
| −0.060 | 2.55×10¹⁹ | 26.3752 | 0.0000 | −0.0847 | 12.0846 | 0.0000 | 1.0907 |
| −0.040 | 5.29×10¹⁹ | 54.3146 | 0.0000 | −0.1661 | 24.9375 | 0.0000 | 2.2638 |

Between those rows, the 1.0×10¹⁷ holes per cm³ of a net doping of 10¹⁷ have this σ/τ, in the same unit:

```
    0.104503     0.000000    -0.000352
    0.000000     0.047812     0.000000
   -0.000352     0.000000     0.004290
```

Dividing by ne²/mₑ = 0.2818, also in that unit, gives 1/m in 1/mₑ:

```
    0.37085     0.00000    -0.00125
    0.00000     0.16967     0.00000
   -0.00125     0.00000     0.01522
```

Its principal masses are 2.7 along [0 −1 0], 5.9 along [−1 0 0] and over 30 along [0 −1 −2]. The conductivity mass of grains side by side is their harmonic mean, 5.40 mₑ. The Fermi level lies 0.204 eV from the edge, inside the gap, where one parabolic band of free electrons would hold 9.31×10¹⁵ per cm³. The density-of-states mass is therefore (1.00×10¹⁷/9.31×10¹⁵)^(2/3) = 4.87 mₑ.

With four different tenths of the k-points left out of the fit, though never the two at the edges, the conductivity mass is 5.403, 5.412, 5.396 and 5.398. Its largest change, 0.014 mₑ, is taken as the error from the sampling.

For electrons at 300 K, BoltzTraP2 returned these densities and conductivities, with σ/τ in 10¹⁶ S/(m s):

| Fermi level into the band (eV) | Electrons per cm³ | xx | xy | xz | yy | yz | zz |
| --- | --- | --- | --- | --- | --- | --- | --- |
| −0.170 | 1.37×10¹⁶ | 0.0669 | 0.0000 | 0.0173 | 0.0711 | 0.0000 | 0.0739 |
| −0.150 | 2.97×10¹⁶ | 0.1449 | 0.0000 | 0.0375 | 0.1540 | 0.0000 | 0.1602 |
| −0.130 | 6.43×10¹⁶ | 0.3136 | 0.0000 | 0.0812 | 0.3334 | 0.0000 | 0.3468 |
| −0.110 | 1.39×10¹⁷ | 0.6780 | 0.0000 | 0.1755 | 0.7208 | 0.0000 | 0.7497 |
| −0.090 | 2.99×10¹⁷ | 1.4611 | 0.0000 | 0.3781 | 1.5535 | 0.0000 | 1.6157 |
| −0.070 | 6.41×10¹⁷ | 3.1281 | 0.0000 | 0.8094 | 3.3261 | 0.0000 | 3.4588 |
| −0.050 | 1.36×10¹⁸ | 6.6074 | 0.0000 | 1.7093 | 7.0268 | 0.0000 | 7.3053 |
| −0.030 | 2.80×10¹⁸ | 13.5983 | 0.0000 | 3.5158 | 14.4662 | 0.0000 | 15.0320 |
| −0.010 | 5.53×10¹⁸ | 26.7465 | 0.0000 | 6.9075 | 28.4693 | 0.0000 | 29.5549 |
| +0.010 | 1.02×10¹⁹ | 49.1759 | 0.0000 | 12.6760 | 52.3853 | 0.0000 | 54.2985 |
| +0.030 | 1.75×10¹⁹ | 83.2309 | 0.0000 | 21.3943 | 88.7548 | 0.0000 | 91.7870 |
| +0.050 | 2.76×10¹⁹ | 129.4810 | 0.0000 | 33.1645 | 138.2670 | 0.0000 | 142.5560 |
| +0.070 | 4.07×10¹⁹ | 186.9380 | 0.0000 | 47.6714 | 200.0400 | 0.0000 | 205.4330 |
| +0.090 | 5.65×10¹⁹ | 253.9150 | 0.0000 | 64.3743 | 272.5470 | 0.0000 | 278.4790 |
| +0.110 | 7.50×10¹⁹ | 328.7150 | 0.0000 | 82.6546 | 354.2540 | 0.0000 | 359.6040 |
| +0.130 | 9.63×10¹⁹ | 409.9910 | 0.0000 | 101.8900 | 443.8540 | 0.0000 | 446.6900 |

Between those rows, the 1.0×10¹⁷ electrons per cm³ of a net doping of 10¹⁷ have this σ/τ, in the same unit:

```
    0.4881     0.0000     0.1263
    0.0000     0.5189     0.0000
    0.1263     0.0000     0.5397
```

Dividing by ne²/mₑ = 0.2818, also in that unit, gives 1/m in 1/mₑ:

```
    1.732     0.000     0.448
    0.000     1.842     0.000
    0.448     0.000     1.915
```

Its principal masses are 0.44 along (0.63, 0.00, 0.77), 0.54 along [−1 0 0] and 0.73 along [0 −1 1]. The conductivity mass of grains side by side is their harmonic mean, 0.547 mₑ. The Fermi level lies 0.119 eV from the edge, inside the gap, where one parabolic band of free electrons would hold 2.55×10¹⁷ per cm³. The density-of-states mass is therefore (1.00×10¹⁷/2.55×10¹⁷)^(2/3) = 0.536 mₑ.

With four different tenths of the k-points left out of the fit, though never the two at the edges, the conductivity mass is 0.5463, 0.5461, 0.5467 and 0.5469. Its largest change, 4.6×10⁻⁴ mₑ, is taken as the error from the sampling. BoltzTraP2's four fits and sums, for both carriers, took 10 s on 4 CPUs (AMD EPYC).

Hotter carriers reach further from the edge, where a band is no longer a parabola and other valleys begin:

| Carriers | T (K) | Lightest | Middle | Heaviest | Conductivity mass | Density-of-states mass |
| --- | --- | --- | --- | --- | --- | --- |
| holes | 300 | 2.70 | 5.89 | over 30 | 5.40 | 4.87 |
| holes | 600 | 4.37 | 7.40 | over 30 | 7.99 | 4.38 |
| holes | 900 | 6.62 | 9.40 | over 30 | 11.3 | 4.03 |
| electrons | 300 | 0.438 | 0.543 | 0.732 | 0.547 | 0.536 |
| electrons | 600 | 0.500 | 0.597 | 0.817 | 0.613 | 0.564 |
| electrons | 900 | 0.604 | 0.672 | 0.961 | 0.717 | 0.600 |

### The undoped crystal

A band holds carriers as N = 2(m kT/2πħ²)^(3/2) levels at its edge would, with m the density-of-states mass above. Heat then excites nᵢ = √(N_c N_v) exp(−E_g/2kT) of each kind. The gap is 3.134 + 1.977 = 5.111 eV, with the correction from the dielectric-dependent hybrid of r²SCAN, and is kept at its value for atoms at rest. Hybrids differ in how much exact exchange they mix in, and so in the gap. In the calculation of this polymorph's optics, HSE06 widens it by 3.812 − 3.089 = 0.723 eV. That would multiply nᵢ at 300 K by exp((1.977 − 0.723) eV/2kT), which is about 3.4×10¹⁰, and shows how uncertain nᵢ is.

| T (K) | N_c (per cm³) | N_v (per cm³) | E_g/2kT | nᵢ (per cm³) | Fermi level above the valence top (eV) |
| --- | --- | --- | --- | --- | --- |
| 300 | 9.84×10¹⁸ | 2.69×10²⁰ | 98.85 | 6.05×10⁻²⁴ | 2.598 |
| 600 | 3.00×10¹⁹ | 6.51×10²⁰ | 49.42 | 0.0479 | 2.635 |
| 900 | 6.07×10¹⁹ | 1.06×10²¹ | 32.95 | 1.24×10⁶ | 2.666 |

### The Hall effect

With one kind of carrier alone, a Hall measurement gives n/r in place of the carriers' density n. With one time between collisions, the factor r is 1 for a single parabolic band, and departs from it where bands are warped or where light and heavy carriers conduct together. The sums were taken on a mesh of 75×55×45. For each carrier, S is the sum of v²(−∂f/∂E) along an axis, in 1/mₑ, and A is that of the slopes times the band's curvature in the plane of two axes, in 1/mₑ². For a field along axis 3, r₃ = A₁₂/(S₁S₂), and likewise for the others. None is given where the carriers would have to move along an axis with a mass over 3, since they would hop. A time that changes with energy would raise r. The fit and these sums took 8 s on 16 CPUs (Intel Xeon @ 2.80GHz).

For electrons, axes 1, 2 and 3 lie along (−0.63, 0.00, −0.77), [1 0 0] and [0 −1 1].

| T (K) | Per cm³ | S₁ | S₂ | S₃ | A₂₃ | A₁₃ | A₁₂ | r₁ | r₂ | r₃ |
| --- | --- | --- | --- | --- | --- | --- | --- | --- | --- | --- |
| 300 | 10¹⁷ | 2.281 | 1.841 | 1.366 | 2.521 | 3.127 | 4.212 | 1.00 | 1.00 | 1.00 |
| 300 | 10¹⁹ | 2.243 | 1.817 | 1.346 | 2.453 | 3.032 | 4.089 | 1.00 | 1.00 | 1.00 |
| 300 | 10²⁰ | 1.949 | 1.629 | 1.192 | 1.952 | 2.341 | 3.197 | 1.01 | 1.01 | 1.01 |
| 600 | 10¹⁷ | 1.997 | 1.675 | 1.225 | 2.090 | 2.518 | 3.426 | 1.02 | 1.03 | 1.02 |
| 600 | 10¹⁹ | 1.967 | 1.657 | 1.209 | 2.044 | 2.453 | 3.342 | 1.02 | 1.03 | 1.03 |
| 600 | 10²⁰ | 1.705 | 1.514 | 1.084 | 1.686 | 1.940 | 2.679 | 1.03 | 1.05 | 1.04 |
| 900 | 10¹⁷ | 1.646 | 1.489 | 1.049 | 1.665 | 1.914 | 2.649 | 1.07 | 1.11 | 1.08 |
| 900 | 10¹⁹ | 1.621 | 1.475 | 1.037 | 1.633 | 1.868 | 2.590 | 1.07 | 1.12 | 1.08 |
| 900 | 10²⁰ | 1.406 | 1.363 | 0.9312 | 1.378 | 1.503 | 2.121 | 1.09 | 1.16 | 1.11 |

### Limits

A mass's error bar is its largest change when a tenth of the k-points is left out of the fit. That covers the sampling alone, and not the functional or the model. Spin–orbit coupling is left out of S1, though heavy elements make up much of a band edge in the run that relaxed the cell, so that side's mass is uncertain. No Boltzmann mobility is given for holes. The holes' conductivity mass is over 3 electron masses, so they would go only about an atomic spacing between collisions, and band transport doesn't describe them. No Boltzmann mobility is given for electrons. It would need the static permittivity and the elastic constants of this cell from DFT. Whether the crystal can be doped is a question for its defects.

